# Simulated properties of Dy3V3Pb2F32, polymorph S12

The nominal charges in Dy3V3Pb2F32 are Dy +3, V +5, Pb +4 and F -1. A structure search gave the polymorphs and their orderings their names. “The learned potential” is the interatomic potential of that search. Our DFT code, like VASP, is a plane-wave DFT code. r²SCAN+EpsX is a hybrid whose share of exact exchange is set by the crystal's calculated ε∞. These logs supplement a report on the compound, whose other calculations supply the inputs that aren't derived here.

S12, an ordered state, as relaxed in r²SCAN+rVV10 with no U, in fractional coordinates:
P1; a 5.315, b 6.913, c 14.197, α 91.2, β 90.6, γ 98.6
Dy 0.796 0.255 0.828
Dy 0.331 0.453 0.031
Dy 0.862 0.597 0.575
V 0.805 0.226 0.214
V 0.385 0.703 0.368
V 0.093 0.168 0.564
Pb 0.969 0.886 0.981
Pb 0.426 0.692 0.770
F 0.811 0.434 0.283
F 0.110 0.758 0.687
F 0.067 0.044 0.855
F 0.182 0.792 0.293
F 0.631 0.345 0.120
F 0.151 0.723 0.075
F 0.518 0.998 0.780
F 0.363 0.106 0.612
F 0.932 0.139 0.676
F 0.656 0.452 0.711
F 0.978 0.120 0.294
F 0.976 0.402 0.954
F 0.241 0.118 0.028
F 0.656 0.772 0.306
F 0.586 0.765 0.638
F 0.947 0.929 0.529
F 0.444 0.909 0.444
F 0.580 0.588 0.463
F 0.831 0.028 0.130
F 0.106 0.623 0.450
F 0.152 0.442 0.775
F 0.331 0.467 0.322
F 0.805 0.277 0.529
F 0.684 0.055 0.954
F 0.512 0.118 0.250
F 0.488 0.382 0.895
F 0.204 0.425 0.599
F 0.212 0.216 0.455
F 0.770 0.708 0.849
F 0.269 0.728 0.906
F 0.097 0.357 0.157
F 0.663 0.692 0.032
Dy has 7 or 8 F at 2.15–2.44 Å; V has 6 F at 1.70–1.94 Å; Pb has 7 or 8 F at 2.08–2.48 Å.
By those neighbours, the Dy polyhedra share corners with one another and form chains; no two V share an anion; the Pb polyhedra share corners with one another and form chains. All the bonds between cations and anions together form sheets.

A calculation below may use another cell or other axes, or relax the structure again.

## Magnetism of Dy3V3Pb2F32, polymorph S12

These runs look for the magnetic ground state. They fix a Hubbard U, try several fillings of the open shells, and go on to compare spin orders where there are any to compare.

Starting structure, polymorph S12, as r²SCAN+rVV10 relaxed it
atoms  volume (Å³ an atom)
40     12.888

Our DFT code, linear response in r²SCAN+U, polymorph S12, in a first state, with U in = Dy 4.0 eV, cell repeated 2×1×1
Crystal: 80 atoms, lattice volume = 1031.044 Å³
Dy (atom 35 and its equivalents): n₀ = 9.0064, χ₀ = -0.0149 eV⁻¹, χ = -0.0146 eV⁻¹, U = 1.058 eV
Dy (atom 36 and its equivalents): n₀ = 9.0061, χ₀ = -0.0150 eV⁻¹, χ = -0.0147 eV⁻¹, U = 1.052 eV
Dy (atom 37 and its equivalents): n₀ = 9.0077, χ₀ = -0.0154 eV⁻¹, χ = -0.0152 eV⁻¹, U = 1.012 eV

Mean energy of the shell's filled levels (eV), polymorph S12, and the U at which r²SCAN+U meets HSE06: U in + (HSE06 − at U in) / (at U in + 1 − at U in)
element  measured from                      HSE06  at U in  at U in + 1  U (eV)
Dy       the mean of the filled F p levels  0.401  -0.305   -0.85        2.71

Our DFT code, linear response in r²SCAN+U, polymorph S12, in the lowest state of the search below, with U in = Dy 2.71 eV, cell repeated 2×1×1
Crystal: 80 atoms, lattice volume = 1031.044 Å³
Dy (atom 35 and its equivalents): n₀ = 9.0110, χ₀ = -0.0198 eV⁻¹, χ = -0.0193 eV⁻¹, U = 1.344 eV
Dy (atom 36 and its equivalents): n₀ = 9.0110, χ₀ = -0.0192 eV⁻¹, χ = -0.0188 eV⁻¹, U = 1.222 eV
Dy (atom 37 and its equivalents): n₀ = 9.0128, χ₀ = -0.0200 eV⁻¹, χ = -0.0195 eV⁻¹, U = 1.294 eV

Mean energy of the shell's filled levels (eV), polymorph S12, and the U at which r²SCAN+U meets HSE06: U in + (HSE06 − at U in) / (at U in + 1 − at U in)
element  measured from                      HSE06  at U in  at U in + 1  U (eV)
Dy       the mean of the filled F p levels  0.401  0.402    -0.145       2.71

U by element, polymorph S12. The U used comes from the state before the last search, as the mean over that element's sites, and the last column is how far it moves when recalculated in that search's lowest state
element  U used (eV)  from              change (eV)
Dy       2.71         matched to HSE06  0.0

Occupation-matrix control in r²SCAN+U, polymorph S12, Dy with 9 electrons: 37 of 37 starts converged, and the lowest 10 end within 1 meV an ion of each other.

above lowest (eV an ion)  gap (eV)  moments (μB)
0.0000                    1.11      Dy |m| 4.91 to 4.92

The routes to the ground state at that U, polymorph S12. Each is named for its start, which the run is free to leave. The fillings tried have the nominal charge's count of electrons, or one within an electron of it. Where none of them beat the state that the search began with, an element's lowest filling is that state's
route                          E (eV)         gap (eV)  moments (μB)
lowest of all                  -90391.26369   1.112     Dy +4.92,+4.91,+4.92
each element's lowest filling  -90391.26346   1.112     Dy +4.92,+4.91,+4.92
Our code's search              -90391.26369   1.112     Dy +4.92,+4.91,+4.92
U-ramping                      not converged            none

Unlike fillings after relaxation of the cell and atoms in r²SCAN+U+D4, polymorph S12. The spin orders are calculated on filling 1
state      atoms  volume (Å³ an atom)  space group  E (eV)        gap (eV)  moments (μB)
filling 1  40     13.437               P1           -90393.25649  1.265     Dy +4.92,+4.92,+4.92
filling 2  40     13.432               P1           -90393.24248  1.255     Dy +4.93,+4.91,+4.92
filling 3  40     13.431               P1           -90390.90495  1.264     Dy +4.93,+4.91,+0.99

The same in HSE06+D4, polymorph S12
state      E (eV)        gap (eV)  moments (μB)
filling 1  -90263.27784  2.449     Dy +4.92,+4.92,+4.92
filling 3  -90259.96186  2.423     Dy +4.92,+4.91,+0.98

The primitive cell to which the supercells and wavevectors below refer, and its spins, polymorph S12
a =   5.3554   0.0034   0.0027  (Å; length 5.355)
b =  -1.0783   6.8802  -0.0124  (Å; length 6.964)
c =  -0.1993  -0.3798  14.5862  (Å; length 14.593)
element  fractional position   moment (μB)
Dy       0.7983 0.2559 0.8274  +4.92
Dy       0.3361 0.4536 0.0273  +4.92
Dy       0.8588 0.5954 0.5790  +4.92

Collinear spin orders in r²SCAN+U, polymorph S12, with the occupation matrices held (which in tests changed such energies by up to about a third): the lowest 14 of 32, each against parallel spins in its own supercell (rows of the matrix on the primitive cell)
supercell    spins   above parallel (meV a primitive cell)  gap (eV)
100/020/001  uddduu  -0.119                                 1.28
100/011/002  uudddu  -0.117                                 1.29
100/010/001  udd     -0.111                                 1.29
100/010/002  uuuddu  -0.111                                 1.28
100/010/002  uudddu  -0.110                                 1.28
100/010/001  udu     -0.110                                 1.28
100/010/002  uuuddd  -0.109                                 1.28
100/011/002  uuuddd  -0.108                                 1.29
100/020/001  ududud  -0.107                                 1.29
110/020/001  uddduu  -0.088                                 1.29
101/011/002  uudddu  -0.088                                 1.29
200/010/001  ududud  -0.083                                 1.29
101/010/002  uuuddd  -0.083                                 1.29
110/020/001  ududud  -0.081                                 1.29

The order that is called the lowest from here on, polymorph S12
udd in 100/010/001
It lies 0.007 meV a primitive cell above uddduu in 100/020/001, and is taken because a near-tie goes to the earlier supercell in a fixed list, and to parallel spins.

Heisenberg fit, E = −Σ J s·s′ over pairs of unit spins within 9.0 Å, polymorph S12: 32 orders, rms energy 0.074 meV, rms miss of an order that is left out 0.001 meV
pair   distance (Å)  pairs a cell  J (meV)         error (meV)
Dy–Dy  4.13–4.13     1             -0.013          0.000
Dy–Dy  4.19–4.19     1             -0.042          0.000
Dy–Dy  4.37–4.37     1             -0.002          0.000
Dy–Dy  5.36–5.36     3             0.000           0.000
Dy–Dy  5.84–5.84     1             0.002           0.000
Dy–Dy  6.53–6.53     1             0.000           0.000
Dy–Dy  6.90–6.92     2             -0.000          0.000
Dy–Dy  6.96–6.96     3             -0.000          0.000
Dy–Dy  7.14–7.18     3             -0.000          0.000
Dy–Dy  7.32–7.32     1             0.000           0.000
Dy–Dy  8.10–8.10     3             0.000           0.000
Dy–Dy  8.47–8.47     1             -0.000          0.000
Dy–Dy  8.56–8.60     2             0.000           0.000
Dy–Dy  8.62–8.62     1             -0.000          0.000
Dy–Dy  8.69–8.69     1             not determined
Dy–Dy  8.80–8.83     2             -0.000          0.000

Our DFT code, HSE06, polymorph S12, the lowest order, run in supercell 100/010/001
Crystal: 40 atoms, lattice volume = 537.481 Å³
Magnetization: -5.0000 μB (173.0000 up, 178.0000 down)
Absolute magnetization: 15.0634 μB (∫|ρ↑−ρ↓|, with the PAW one-centre terms)
E sigma→0 (E₀):  -90259.307095 eV

Our DFT code, HSE06, polymorph S12, a rival (udu in 100/010/001), run in supercell 100/010/001
Crystal: 40 atoms, lattice volume = 537.481 Å³
Magnetization: 5.0000 μB (178.0000 up, 173.0000 down)
Absolute magnetization: 15.0637 μB (∫|ρ↑−ρ↓|, with the PAW one-centre terms)
E sigma→0 (E₀):  -90259.307095 eV

That rival above the lowest order, polymorph S12. It is the closest among the orders that fit one supercell with the lowest, kept their moments before the hybrid and differ from it in the fitted pairs' alignments. The hybrid's difference is rounded to a hundredth of a meV
functional  meV a primitive cell
r²SCAN+U    0.002
HSE06       -0.000
other orders that lie below that rival in r²SCAN+U and weren't run in HSE06: 4, the nearest within 0.001 meV of the lowest

No Monte Carlo for polymorph S12, as the fit doesn't determine the couplings: the orders' rms energy is under a tenth of a meV
range of the orders' energies, a spin, over k_B (K): 0.47

The lowest order after its own relaxation in r²SCAN+U+D4, polymorph S12
state         atoms  volume (Å³ an atom)  space group  E (eV)        gap (eV)  moments (μB)
lowest order  40     13.437               P1           -90393.25659  1.289     Dy +4.92,-4.92,-4.92



Our DFT code, the run with spin–orbit coupling, polymorph S12. Fully relativistic potentials give this energy a zero of its own.
r²SCAN+U gives a shell that isn't half full too little orbital moment, in an f shell by several times, so its orbital and total moments here are unreliable
Magnetization: |M| = 4.9529 μB,  M = (+4.9529, +0.0007, -0.0012) μB
E sigma→0 (E₀):  -90259.016166 eV
--- Hubbard shell moments (per corrected site; Tr N in electrons; μ in μ_B) ---
  shell 0 (Dy): Tr N=9.0104  μ_S=(+4.8695, -0.0007, -0.0027)  μ_L=(+0.6653, -0.0106, -0.0483)  μ=(+5.5349, -0.0113, -0.0510)
  shell 1 (Dy): Tr N=9.0091  μ_S=(-4.8707, +0.0010, +0.0007)  μ_L=(-0.7822, +0.0196, +0.0129)  μ=(-5.6529, +0.0206, +0.0136)
  shell 2 (Dy): Tr N=9.0119  μ_S=(+4.8692, +0.0002, +0.0008)  μ_L=(+0.7875, +0.0051, +0.0122)  μ=(+5.6567, +0.0053, +0.0130)

Our DFT code, high-frequency dielectric tensor by linear response in HSE06, polymorph S12, and the hybrid's share of exact exchange
  2.517   -0.004   -0.010
 -0.004    2.531    0.005
 -0.010    0.005    2.507
3 / trace = 3 / 7.555 = 0.397
Our DFT code warned that the k-mesh looks too coarse for this response.

### Limits

An order is the lowest only among the collinear ones that were tried, and on the one state of the open shells that they started from. Any temperature is for classical spins with fitted couplings. For an open f shell that isn't half filled, those leave out the shell's large anisotropy, and the temperature is no prediction.

## Charges and bonding of Dy3V3Pb2F32 in polymorph S12

It is one ordered structure, in space group P1.

Bader's analysis divides space at the surfaces across which the electron density has no gradient, so that each nucleus has a basin. The basins were found in the density of all electrons, rebuilt from the projector-augmented waves, with the weights of Yu and Trinkle in critic2. The smooth valence density was then added up in them, since a grid can't resolve the cusps at the nuclei.

The cell has 40 atoms, and these vectors in Å, which fix the axes x, y and z and all fractional coordinates: a₁ = (5.3149, 0.0137, 0.0120); a₂ = (-1.0569, 6.8317, 0.0060); a₃ = (-0.1728, -0.3354, 14.1916). The 4f electrons of Dy are kept in the core, so their levels, moments and transitions are left out. The density is that of r²SCAN+rVV10 in VASP at 600 eV, on a 5×4×2 mesh of k-points, and is tabulated on a grid of 80×100×216 points.

```
       N       E                     dE             d eps       ncg     rms          rms(c)
DAV:   1    -0.471354610958E+03   -0.47135E+03   -0.68785E+00 13000   0.208E+01    0.421E+00
DAV:   2    -0.471446788458E+03   -0.92178E-01   -0.11824E+00 16232   0.984E+00    0.239E+00
DAV:   3    -0.471430304447E+03    0.16484E-01   -0.14348E-01 16344   0.624E+00    0.180E+00
DAV:   4    -0.471409918790E+03    0.20386E-01   -0.40749E-02 16824   0.310E+00    0.590E-01
DAV:   5    -0.471409945853E+03   -0.27063E-04   -0.83691E-03 16080   0.805E-01    0.257E-01
DAV:   6    -0.471409854112E+03    0.91741E-04   -0.34262E-03 17048   0.521E-01    0.779E-02
DAV:   7    -0.471409830827E+03    0.23285E-04   -0.50247E-04 15752   0.270E-01    0.540E-02
DAV:   8    -0.471409801432E+03    0.29395E-04   -0.27010E-05  7616   0.116E-01    0.276E-02
DAV:   9    -0.471409792197E+03    0.92350E-05   -0.58837E-05  8688   0.968E-02
   1 F= -.47140979E+03 E0= -.47140979E+03  d E =-.953402E-22
```

This is critic2's table, with the atoms in order of atomic number. Volumes are in bohr³, each of 0.14818 Å³. The last column has the valence electrons in each basin, and the columns cp, ncp and mult, which label the sites, aren't used. Nor are Pop and Lap, the sums of the whole density and its Laplacian, which the cusps spoil.

```
* Integrated atomic properties
# Integrable properties 1 to 4
# Id   cp   ncp   Name  Z   mult     Volume            Pop             Lap          electrons
  1    1    1      F    9   --   9.81889586E+01  9.46621864E+00 -1.34584102E-02  7.49258297E+00
  2    2    2      F    9   --   8.88254187E+01  9.67602911E+00 -4.65120106E-01  7.69489609E+00
  3    3    3      F    9   --   8.73310279E+01  9.61833110E+00 -1.99727726E-01  7.68141933E+00
  4    4    4      F    9   --   1.04670447E+02  9.43509425E+00  4.97418738E-02  7.46513372E+00
  5    5    5      F    9   --   9.47237765E+01  9.62700061E+00  1.32193112E-01  7.67728838E+00
  6    6    6      F    9   --   1.09097008E+02  9.73337850E+00 -2.79477949E-02  7.65171762E+00
  7    7    7      F    9   --   8.80554900E+01  9.63310237E+00  1.19815476E+00  7.67920292E+00
  8    8    8      F    9   --   9.03330330E+01  9.45874934E+00  5.51765682E-02  7.45609075E+00
  9    9    9      F    9   --   8.55197337E+01  9.63542311E+00  4.33517025E-02  7.61989974E+00
  10   10   10     F    9   --   8.73757822E+01  9.70159076E+00 -1.08600729E-01  7.74592549E+00
  11   11   11     F    9   --   9.87289494E+01  9.45400955E+00  1.70434694E-01  7.47106318E+00
  12   12   12     F    9   --   8.54650839E+01  9.97356106E+00 -1.32790472E-01  7.74864970E+00
  13   13   13     F    9   --   9.19843952E+01  9.68990929E+00 -8.45194859E-02  7.66873375E+00
  14   14   14     F    9   --   1.04974614E+02  9.48058886E+00 -3.09638838E-02  7.48040795E+00
  15   15   15     F    9   --   8.65418474E+01  9.67336320E+00 -2.86481908E-01  7.66830298E+00
  16   16   16     F    9   --   8.92147674E+01  9.65318332E+00 -3.42985975E-01  7.58417626E+00
  17   17   17     F    9   --   1.00135997E+02  9.53267092E+00 -7.95463414E-03  7.53622719E+00
  18   18   18     F    9   --   8.96112600E+01  9.69766587E+00  1.26448759E-01  7.69648673E+00
  19   19   19     F    9   --   9.90913806E+01  9.60488094E+00 -9.07961878E-03  7.61024936E+00
  20   20   20     F    9   --   8.81250690E+01  9.65512062E+00  1.00065084E-01  7.68889687E+00
  21   21   21     F    9   --   8.14612458E+01  9.67574383E+00 -7.11422872E-02  7.67218176E+00
  22   22   22     F    9   --   9.06771822E+01  9.42582907E+00 -1.28712617E-01  7.49767084E+00
  23   23   23     F    9   --   9.73367662E+01  9.60664804E+00  3.01986290E-01  7.64322302E+00
  24   24   24     F    9   --   8.53030604E+01  9.63862192E+00  8.94662316E-02  7.66131341E+00
  25   25   25     F    9   --   1.04967150E+02  9.63844678E+00 -1.35677861E-01  7.48316394E+00
  26   26   26     F    9   --   8.43183091E+01  9.82850695E+00 -2.50037608E-01  7.75050832E+00
  27   27   27     F    9   --   7.89783088E+01  9.57442657E+00  5.88139070E-01  7.64671213E+00
  28   28   28     F    9   --   9.38667927E+01  9.42443148E+00  4.56503734E-02  7.44585735E+00
  29   29   29     F    9   --   8.32227449E+01  9.62998425E+00  4.53760207E-01  7.67015309E+00
  30   30   30     F    9   --   8.01108611E+01  9.65393544E+00 -9.28004742E-02  7.68555447E+00
  31   31   31     F    9   --   9.02447528E+01  9.70057460E+00 -8.89515508E-02  7.66208932E+00
  32   32   32     F    9   --   9.74084058E+01  9.86760598E+00  5.98367602E-02  7.67598668E+00
  33   33   33     V    23  --   3.95231433E+01  1.95951743E+01  2.65000196E-02  1.03967067E+01
  34   34   34     V    23  --   3.97512334E+01  1.96520615E+01  1.24360605E-01  1.04076559E+01
  35   35   35     V    23  --   3.93032353E+01  1.99201253E+01 -1.06056947E-01  1.04037341E+01
  36   36   36     Dy   66  --   8.52676229E+01  6.04804776E+01  2.95014175E-01  6.68839207E+00
  37   37   37     Dy   66  --   8.80989853E+01  5.91482073E+01  2.03299728E-01  6.67622606E+00
  38   38   38     Dy   66  --   8.60984296E+01  6.26835198E+01 -3.75267389E-01  6.68365398E+00
  39   39   39     Pb   82  --   8.22918479E+01  7.37029046E+01 -1.43643929E-01  1.34656560E+01
  40   40   40     Pb   82  --   8.26921356E+01  8.01981231E+01 -9.61658606E-01  1.34662088E+01
------------------------------------------------------------------------------------------------
  Sum                            3.47891625E+03  7.03445220E+02 -2.29005703E-12  3.21999999E+02
```

critic2 took 5.5 s, reading the grids included, with 16 threads (AMD EPYC).

The basins hold 322.000 of the cell's 322 valence electrons, and fill 515.52 of its 515.52 Å³. An atom's charge is the valence count that the calculation gives it, less the electrons N in its basin. Its radius is that of a sphere of the basin's volume.

| Site | Atoms | Fractional position | Valence | N | Charge (e) | Volume (Å³) | Radius (Å) |
| --- | --- | --- | --- | --- | --- | --- | --- |
| Dy1 | 1 | 0.796 0.255 0.828 | 9 | 6.688 | +2.312 | 12.64 | 1.44 |
| Dy2 | 1 | 0.331 0.453 0.031 | 9 | 6.676 | +2.324 | 13.05 | 1.46 |
| Dy3 | 1 | 0.862 0.597 0.575 | 9 | 6.684 | +2.316 | 12.76 | 1.45 |
| V1 | 1 | 0.805 0.226 0.214 | 13 | 10.397 | +2.603 | 5.86 | 1.12 |
| V2 | 1 | 0.385 0.703 0.368 | 13 | 10.408 | +2.592 | 5.89 | 1.12 |
| V3 | 1 | 0.093 0.168 0.564 | 13 | 10.404 | +2.596 | 5.82 | 1.12 |
| Pb1 | 1 | 0.969 0.886 0.981 | 16 | 13.466 | +2.534 | 12.19 | 1.43 |
| Pb2 | 1 | 0.426 0.692 0.770 | 16 | 13.466 | +2.534 | 12.25 | 1.43 |
| F1 | 1 | 0.811 0.434 0.283 | 7 | 7.493 | -0.493 | 14.55 | 1.51 |
| F2 | 1 | 0.110 0.758 0.687 | 7 | 7.695 | -0.695 | 13.16 | 1.46 |
| F3 | 1 | 0.067 0.044 0.855 | 7 | 7.681 | -0.681 | 12.94 | 1.46 |
| F4 | 1 | 0.182 0.792 0.293 | 7 | 7.465 | -0.465 | 15.51 | 1.55 |
| F5 | 1 | 0.631 0.345 0.120 | 7 | 7.677 | -0.677 | 14.04 | 1.50 |
| F6 | 1 | 0.151 0.723 0.075 | 7 | 7.652 | -0.652 | 16.17 | 1.57 |
| F7 | 1 | 0.518 0.998 0.780 | 7 | 7.679 | -0.679 | 13.05 | 1.46 |
| F8 | 1 | 0.363 0.106 0.612 | 7 | 7.456 | -0.456 | 13.39 | 1.47 |
| F9 | 1 | 0.932 0.139 0.676 | 7 | 7.620 | -0.620 | 12.67 | 1.45 |
| F10 | 1 | 0.656 0.452 0.711 | 7 | 7.746 | -0.746 | 12.95 | 1.46 |
| F11 | 1 | 0.978 0.120 0.294 | 7 | 7.471 | -0.471 | 14.63 | 1.52 |
| F12 | 1 | 0.976 0.402 0.954 | 7 | 7.749 | -0.749 | 12.66 | 1.45 |
| F13 | 1 | 0.241 0.118 0.028 | 7 | 7.669 | -0.669 | 13.63 | 1.48 |
| F14 | 1 | 0.656 0.772 0.306 | 7 | 7.480 | -0.480 | 15.56 | 1.55 |
| F15 | 1 | 0.586 0.765 0.638 | 7 | 7.668 | -0.668 | 12.82 | 1.45 |
| F16 | 1 | 0.947 0.929 0.529 | 7 | 7.584 | -0.584 | 13.22 | 1.47 |
| F17 | 1 | 0.444 0.909 0.444 | 7 | 7.536 | -0.536 | 14.84 | 1.52 |
| F18 | 1 | 0.580 0.588 0.463 | 7 | 7.697 | -0.697 | 13.28 | 1.47 |
| F19 | 1 | 0.831 0.028 0.130 | 7 | 7.610 | -0.610 | 14.68 | 1.52 |
| F20 | 1 | 0.106 0.623 0.450 | 7 | 7.689 | -0.689 | 13.06 | 1.46 |
| F21 | 1 | 0.152 0.442 0.775 | 7 | 7.672 | -0.672 | 12.07 | 1.42 |
| F22 | 1 | 0.331 0.467 0.322 | 7 | 7.498 | -0.498 | 13.44 | 1.47 |
| F23 | 1 | 0.805 0.277 0.529 | 7 | 7.643 | -0.643 | 14.42 | 1.51 |
| F24 | 1 | 0.684 0.055 0.954 | 7 | 7.661 | -0.661 | 12.64 | 1.45 |
| F25 | 1 | 0.512 0.118 0.250 | 7 | 7.483 | -0.483 | 15.55 | 1.55 |
| F26 | 1 | 0.488 0.382 0.895 | 7 | 7.750 | -0.750 | 12.49 | 1.44 |
| F27 | 1 | 0.204 0.425 0.599 | 7 | 7.647 | -0.647 | 11.70 | 1.41 |
| F28 | 1 | 0.212 0.216 0.455 | 7 | 7.446 | -0.446 | 13.91 | 1.49 |
| F29 | 1 | 0.770 0.708 0.849 | 7 | 7.670 | -0.670 | 12.33 | 1.43 |
| F30 | 1 | 0.269 0.728 0.906 | 7 | 7.686 | -0.686 | 11.87 | 1.42 |
| F31 | 1 | 0.097 0.357 0.157 | 7 | 7.662 | -0.662 | 13.37 | 1.47 |
| F32 | 1 | 0.663 0.692 0.032 | 7 | 7.676 | -0.676 | 14.43 | 1.51 |

For an error bar the charges were found again in r²SCAN with lighter settings: 500 eV, a 2×2×1 mesh, a grid of 64×90×180 points and no rVV10.

```
* Integrated atomic properties
# Integrable properties 1 to 4
# Id   cp   ncp   Name  Z   mult     Volume            Pop             Lap          electrons
  1    1    1      F    9   --   9.80049125E+01  9.98564128E+00  2.71301051E-01  7.49038172E+00
  2    2    2      F    9   --   8.87343635E+01  9.80408374E+00 -1.85934861E-02  7.69486110E+00
  3    3    3      F    9   --   8.74345932E+01  9.78543640E+00 -6.03374717E+00  7.68242120E+00
  4    4    4      F    9   --   1.04948466E+02  9.38635262E+00  7.27867869E-03  7.46278680E+00
  5    5    5      F    9   --   9.45061123E+01  9.58279070E+00 -1.56601347E+00  7.67589074E+00
  6    6    6      F    9   --   1.08925198E+02  9.58279697E+00  1.89643158E-02  7.65173991E+00
  7    7    7      F    9   --   8.82059411E+01  9.69657615E+00 -2.25308999E+00  7.68132040E+00
  8    8    8      F    9   --   9.02119613E+01  9.41110865E+00  1.50678685E-01  7.45260969E+00
  9    9    9      F    9   --   8.53657324E+01  9.51565797E+00  8.38403186E-01  7.61749292E+00
  10   10   10     F    9   --   8.75106344E+01  9.88367127E+00  8.12446900E-02  7.74792849E+00
  11   11   11     F    9   --   9.86795244E+01  9.46680241E+00  3.60236505E-01  7.46810221E+00
  12   12   12     F    9   --   8.53334484E+01  9.67344593E+00  1.66457216E+00  7.74824135E+00
  13   13   13     F    9   --   9.21510956E+01  9.59108182E+00  3.05486801E-01  7.67029238E+00
  14   14   14     F    9   --   1.04639802E+02  9.52051567E+00 -7.19463608E-02  7.47716555E+00
  15   15   15     F    9   --   8.63811948E+01  9.65272224E+00  3.29038760E-02  7.66770500E+00
  16   16   16     F    9   --   8.97077611E+01  9.50325455E+00 -3.18631884E-01  7.58441787E+00
  17   17   17     F    9   --   1.00348045E+02  9.48550696E+00 -4.22489131E-02  7.53559635E+00
  18   18   18     F    9   --   8.93487646E+01  9.78293201E+00  8.14570224E-03  7.69577186E+00
  19   19   19     F    9   --   9.95391876E+01  9.51710418E+00  3.16291990E-01  7.60979665E+00
  20   20   20     F    9   --   8.78650688E+01  9.97040038E+00 -6.94077173E-02  7.68778316E+00
  21   21   21     F    9   --   8.13455202E+01  9.60838439E+00 -8.96698350E-02  7.67279745E+00
  22   22   22     F    9   --   9.07675974E+01  9.74608847E+00  1.92807208E-01  7.49638185E+00
  23   23   23     F    9   --   9.73932457E+01  9.60718414E+00 -3.65286854E-01  7.64262898E+00
  24   24   24     F    9   --   8.53019276E+01  9.73388501E+00  1.24282979E+00  7.66154128E+00
  25   25   25     F    9   --   1.04739097E+02  9.48592702E+00 -2.07149061E-02  7.48021006E+00
  26   26   26     F    9   --   8.41777590E+01  9.79589930E+00 -1.73636520E+00  7.75066762E+00
  27   27   27     F    9   --   7.89277059E+01  9.81600438E+00 -6.08207310E-02  7.64620336E+00
  28   28   28     F    9   --   9.38216481E+01  9.34097187E+00  9.04335095E-02  7.44226704E+00
  29   29   29     F    9   --   8.30533373E+01  9.63114567E+00 -1.30911436E+01  7.66940789E+00
  30   30   30     F    9   --   7.99077505E+01  9.65520120E+00  1.32306322E+00  7.68522443E+00
  31   31   31     F    9   --   8.99824159E+01  9.77286998E+00 -1.84122509E-01  7.66094143E+00
  32   32   32     F    9   --   9.71756146E+01  9.61595034E+00  7.64169575E-02  7.67624048E+00
  33   33   33     V    23  --   3.96415779E+01  1.89911945E+01 -4.24091951E-01  1.04082057E+01
  34   34   34     V    23  --   3.98642328E+01  1.92876336E+01 -2.98797754E-03  1.04191096E+01
  35   35   35     V    23  --   3.94409013E+01  1.99742627E+01  1.43629666E-01  1.04150803E+01
  36   36   36     Dy   66  --   8.55812886E+01  2.04991974E+02  1.72358662E+01  6.68672506E+00
  37   37   37     Dy   66  --   8.83100119E+01  5.91850486E+01 -6.87968873E-01  6.67445795E+00
  38   38   38     Dy   66  --   8.62822808E+01  5.96296070E+01  3.71903106E-01  6.68135846E+00
  39   39   39     Pb   82  --   8.25025421E+01  7.43309755E+01 -5.84521111E-01  1.34639670E+01
  40   40   40     Pb   82  --   8.28579905E+01  7.40068213E+01  2.88891523E+00  1.34642653E+01
------------------------------------------------------------------------------------------------
  Sum                            3.47891625E+03  8.39004911E+02 -4.18820534E-12  3.21999987E+02
```

critic2 took 2.7 s, reading the grids included, with 16 threads (AMD EPYC).

Then they were found with those settings in the hybrid HSE06.

```
       N       E                     dE             d eps       ncg     rms          rms(c)
DAV:   1    -0.286868329201E+03   -0.28687E+03   -0.72974E+00  2385   0.358E+01    0.460E+00
DAV:   2    -0.286575566704E+03    0.29276E+00   -0.10084E+00  2700   0.104E+01    0.255E+00
DAV:   3    -0.286594422846E+03   -0.18856E-01   -0.17028E-01  2640   0.540E+00    0.243E+00
DAV:   4    -0.286567032600E+03    0.27390E-01   -0.45419E-02  2580   0.267E+00    0.167E+00
DAV:   5    -0.286562448002E+03    0.45846E-02   -0.29968E-02  2655   0.171E+00    0.109E+00
DAV:   6    -0.286560193573E+03    0.22544E-02   -0.35554E-03  1380   0.772E-01    0.802E-01
DAV:   7    -0.286558985933E+03    0.12076E-02   -0.15617E-03  1020   0.538E-01    0.610E-01
DAV:   8    -0.286558590661E+03    0.39527E-03   -0.12791E-03   930   0.378E-01    0.464E-01
DAV:   9    -0.286558379221E+03    0.21144E-03   -0.91979E-04   900   0.327E-01    0.351E-01
DAV:  10    -0.286558305978E+03    0.73242E-04   -0.67104E-04   900   0.301E-01    0.264E-01
DAV:  11    -0.286558286618E+03    0.19360E-04   -0.55900E-04   900   0.262E-01    0.201E-01
DAV:  12    -0.286558289171E+03   -0.25534E-05   -0.42790E-04   900   0.248E-01    0.153E-01
DAV:  13    -0.286558298586E+03   -0.94146E-05   -0.33353E-04   900   0.216E-01    0.117E-01
DAV:  14    -0.286558310203E+03   -0.11617E-04   -0.26007E-04   900   0.196E-01
   1 F= -.28655831E+03 E0= -.28655831E+03  d E =-.120810E-96
```

```
* Integrated atomic properties
# Integrable properties 1 to 4
# Id   cp   ncp   Name  Z   mult     Volume            Pop             Lap          electrons
  1    1    1      F    9   --   9.81599003E+01  1.00034214E+01  2.85796522E-01  7.50782321E+00
  2    2    2      F    9   --   8.90427151E+01  9.81577513E+00 -1.43488956E-02  7.70690490E+00
  3    3    3      F    9   --   8.77235550E+01  9.79724952E+00 -7.49197546E+00  7.69413028E+00
  4    4    4      F    9   --   1.05099027E+02  9.40437045E+00  2.62456142E-03  7.48020970E+00
  5    5    5      F    9   --   9.44904196E+01  9.59674941E+00 -1.58516944E+00  7.68920718E+00
  6    6    6      F    9   --   1.09294303E+02  9.59540918E+00 -2.58969156E-02  7.66369768E+00
  7    7    7      F    9   --   8.84379641E+01  9.70672693E+00 -2.08824645E+00  7.69160805E+00
  8    8    8      F    9   --   9.04265497E+01  9.42741285E+00  1.32155592E-01  7.46939961E+00
  9    9    9      F    9   --   8.54905507E+01  9.53169302E+00  7.90661065E-01  7.63393332E+00
  10   10   10     F    9   --   8.77428104E+01  9.89500968E+00  9.13345632E-02  7.75962761E+00
  11   11   11     F    9   --   9.87622791E+01  9.48426386E+00  3.76233895E-01  7.48503395E+00
  12   12   12     F    9   --   8.54814033E+01  9.68166643E+00  1.26275674E+00  7.75633582E+00
  13   13   13     F    9   --   9.23951113E+01  9.60217279E+00  3.38763528E-01  7.68093965E+00
  14   14   14     F    9   --   1.04909013E+02  9.53880571E+00 -8.13515803E-02  7.49494706E+00
  15   15   15     F    9   --   8.66575474E+01  9.66436783E+00  4.47694016E-02  7.67962679E+00
  16   16   16     F    9   --   8.98185881E+01  9.51879133E+00 -2.99648767E-01  7.60041976E+00
  17   17   17     F    9   --   1.00461779E+02  9.50422194E+00 -4.05605622E-02  7.55413797E+00
  18   18   18     F    9   --   8.92612221E+01  9.79577578E+00 -1.26156595E-02  7.70845001E+00
  19   19   19     F    9   --   9.97954567E+01  9.53643524E+00  2.64923380E-01  7.62859913E+00
  20   20   20     F    9   --   8.78384345E+01  9.98439660E+00 -5.67118642E-02  7.70164402E+00
  21   21   21     F    9   --   8.15855470E+01  9.61855696E+00  3.65295995E-01  7.68310330E+00
  22   22   22     F    9   --   9.08455274E+01  9.76479931E+00  1.79314213E-01  7.51489943E+00
  23   23   23     F    9   --   9.75129841E+01  9.62172554E+00 -4.22318642E-01  7.65758478E+00
  24   24   24     F    9   --   8.56015171E+01  9.74511464E+00  1.47079719E+00  7.67252165E+00
  25   25   25     F    9   --   1.04925807E+02  9.50336284E+00 -2.98834115E-02  7.49700358E+00
  26   26   26     F    9   --   8.42988375E+01  9.80514361E+00 -1.42953248E+00  7.75986869E+00
  27   27   27     F    9   --   7.90606503E+01  9.83012894E+00 -3.50797861E-02  7.66082801E+00
  28   28   28     F    9   --   9.39535873E+01  9.35761705E+00  8.10829505E-02  7.45957695E+00
  29   29   29     F    9   --   8.35714001E+01  9.64536643E+00 -1.34162072E+01  7.68363043E+00
  30   30   30     F    9   --   8.03911038E+01  9.66918539E+00  1.04931345E+00  7.69914649E+00
  31   31   31     F    9   --   8.99160583E+01  9.78722647E+00 -1.75713935E-01  7.67469603E+00
  32   32   32     F    9   --   9.73697354E+01  9.62631645E+00  6.39715671E-02  7.68618758E+00
  33   33   33     V    23  --   3.91667985E+01  1.88987787E+01 -3.46965798E-01  1.03150081E+01
  34   34   34     V    23  --   3.93946240E+01  1.91967008E+01  1.86891520E-02  1.03277448E+01
  35   35   35     V    23  --   3.89660584E+01  1.98798382E+01  8.77483420E-02  1.03208125E+01
  36   36   36     Dy   66  --   8.53714502E+01  2.04972457E+02  1.87027425E+01  6.66790550E+00
  37   37   37     Dy   66  --   8.80503577E+01  5.91658965E+01 -6.73472022E-01  6.65565776E+00
  38   38   38     Dy   66  --   8.60597651E+01  5.96091982E+01  3.53526358E-01  6.66199419E+00
  39   39   39     Pb   82  --   8.06364028E+01  7.42744322E+01 -3.95964432E-01  1.34080589E+01
  40   40   40     Pb   82  --   8.09494119E+01  7.39485786E+01  2.65916239E+00  1.34070825E+01
------------------------------------------------------------------------------------------------
  Sum                            3.47891625E+03  8.39005139E+02 -2.73949752E-11  3.21999987E+02
```

The error bar is the root of the sum of the squares of the two changes in each element's mean. It covers the settings and the choice between these two functionals, and not the choice of how to divide space.

| Element | First run (e) | Lighter settings (e) | HSE06 (e) | ± |
| --- | --- | --- | --- | --- |
| Dy | +2.317 | +2.319 | +2.338 | 0.019 |
| V | +2.597 | +2.586 | +2.679 | 0.094 |
| Pb | +2.534 | +2.536 | +2.592 | 0.057 |
| F | -0.619 | -0.618 | -0.632 | 0.014 |

Hirshfeld's rule divides space otherwise. It shares the density at each point among the atoms in proportion to their free, neutral densities, and usually gives smaller charges. Here it was applied to the smooth valence density of the first run.

```
* Integrated atomic properties
# Integrable properties 1 to 4
# Id   cp   ncp   Name  Z   mult     Volume            Pop             Lap          electrons
  1    1    1      F    9   --   7.23220760E+01  9.10198045E+00 -1.52691009E+00  7.12905037E+00
  2    2    2      F    9   --   6.24832509E+01  9.20631685E+00 -1.98478920E+00  7.21931542E+00
  3    3    3      F    9   --   6.26990472E+01  9.15745052E+00 -1.94054425E+00  7.21483556E+00
  4    4    4      F    9   --   7.90249577E+01  9.08451220E+00 -1.42731129E+00  7.11526096E+00
  5    5    5      F    9   --   6.31750491E+01  9.14844943E+00 -2.02628394E+00  7.19565063E+00
  6    6    6      F    9   --   7.33152777E+01  9.28701550E+00 -1.87601304E+00  7.19968996E+00
  7    7    7      F    9   --   6.24317065E+01  9.17534547E+00 -1.94751777E+00  7.21471382E+00
  8    8    8      F    9   --   6.89782844E+01  9.09162580E+00 -1.53511531E+00  7.08973752E+00
  9    9    9      F    9   --   6.14366106E+01  9.17791502E+00 -1.95097900E+00  7.16114623E+00
  10   10   10     F    9   --   5.96038155E+01  9.19044616E+00 -2.15361585E+00  7.23036137E+00
  11   11   11     F    9   --   7.50984279E+01  9.10717386E+00 -1.42034468E+00  7.12492613E+00
  12   12   12     F    9   --   5.95801951E+01  9.49469574E+00 -2.04295487E+00  7.26043425E+00
  13   13   13     F    9   --   6.45971030E+01  9.22993723E+00 -1.95888911E+00  7.20277026E+00
  14   14   14     F    9   --   7.64183662E+01  9.11921238E+00 -1.49245332E+00  7.11974146E+00
  15   15   15     F    9   --   6.21509375E+01  9.21205756E+00 -1.94602416E+00  7.19995508E+00
  16   16   16     F    9   --   6.32720898E+01  9.20199588E+00 -1.94631254E+00  7.13135857E+00
  17   17   17     F    9   --   7.33456504E+01  9.15582658E+00 -1.57495693E+00  7.16008746E+00
  18   18   18     F    9   --   6.22834630E+01  9.22305186E+00 -2.00406736E+00  7.21756410E+00
  19   19   19     F    9   --   6.89678867E+01  9.16626485E+00 -1.86463488E+00  7.17162903E+00
  20   20   20     F    9   --   6.11769514E+01  9.18074432E+00 -2.01201092E+00  7.21079396E+00
  21   21   21     F    9   --   5.80432955E+01  9.20206501E+00 -2.04554615E+00  7.19205842E+00
  22   22   22     F    9   --   6.91059337E+01  9.06495640E+00 -1.50186603E+00  7.13753677E+00
  23   23   23     F    9   --   6.79203295E+01  9.14663075E+00 -1.93054194E+00  7.18083069E+00
  24   24   24     F    9   --   6.21207510E+01  9.17914468E+00 -1.93568963E+00  7.19635455E+00
  25   25   25     F    9   --   7.71392267E+01  9.27673223E+00 -1.51380264E+00  7.12213696E+00
  26   26   26     F    9   --   5.83687831E+01  9.33870118E+00 -2.08094655E+00  7.25222378E+00
  27   27   27     F    9   --   5.73202490E+01  9.09820800E+00 -2.03849063E+00  7.16887915E+00
  28   28   28     F    9   --   7.24954921E+01  9.07203463E+00 -1.45382832E+00  7.09422834E+00
  29   29   29     F    9   --   5.92864884E+01  9.14512008E+00 -2.07274957E+00  7.18173467E+00
  30   30   30     F    9   --   5.68669062E+01  9.14600768E+00 -2.17540424E+00  7.17351324E+00
  31   31   31     F    9   --   6.25041567E+01  9.23538797E+00 -1.98382148E+00  7.19380349E+00
  32   32   32     F    9   --   6.60851322E+01  9.40932844E+00 -1.97053973E+00  7.21070250E+00
  33   33   33     V    23  --   1.63604520E+02  2.15109147E+01  7.87660815E+00  1.23059905E+01
  34   34   34     V    23  --   1.57782633E+02  2.15678448E+01  7.86701353E+00  1.23170339E+01
  35   35   35     V    23  --   1.41685672E+02  2.18258351E+01  7.75703637E+00  1.22968169E+01
  36   36   36     Dy   66  --   1.84075815E+02  6.21323853E+01  7.27889441E+00  8.37089226E+00
  37   37   37     Dy   66  --   2.08250764E+02  6.07671853E+01  7.17890269E+00  8.32729379E+00
  38   38   38     Dy   66  --   1.92114806E+02  6.43014706E+01  7.21960355E+00  8.33945054E+00
  39   39   39     Pb   82  --   1.71863005E+02  7.54109633E+01  7.11464278E+00  1.51867186E+01
  40   40   40     Pb   82  --   1.59921147E+02  8.19022859E+01  7.04225394E+00  1.51827778E+01
------------------------------------------------------------------------------------------------
  Sum                            3.47891625E+03  7.03445220E+02 -1.16449073E-11  3.21999999E+02
```

critic2 took 11.6 s, reading the grids included, with 16 threads (AMD EPYC).

| Element | Valence | Mean N | Hirshfeld charge (e) | Bader charge (e) |
| --- | --- | --- | --- | --- |
| Dy | 9 | 8.346 | +0.654 | +2.317 |
| V | 13 | 12.307 | +0.693 | +2.597 |
| Pb | 16 | 15.185 | +0.815 | +2.534 |
| F | 7 | 7.177 | -0.177 | -0.619 |

The nominal charges are oxidation states that were assumed with the composition, and not calculated, so they need not be this structure's. Against them the mean Bader charges are Dy +2.32 for +3 (77%), V +2.60 for +5 (52%), Pb +2.53 for +4 (63%) and F -0.62 for -1 (62%).

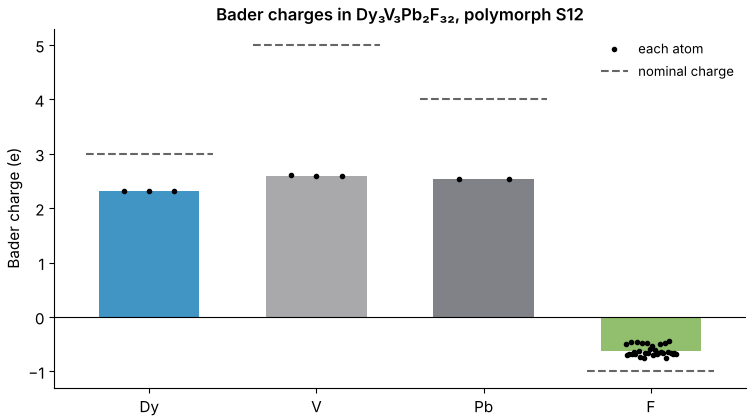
The Bader charge of each atom (dots) and each element's mean (bars), with the assumed nominal charges (dashed).

Neighbours are pairs with no third atom in the sphere that they span, and within 1.2 times either atom's nearest distance, with each distance scaled by the two covalent radii. A contact with under a fifth of the density of the densest one between the same elements is left out, as is one whose line dips twice. Along each pair's straight line the density of all electrons was interpolated, and its least value found. That lies close to the bond critical point of an unbent bond. It is low where closed shells touch, and higher where electrons are shared. Its place divides the distance into two radii.

| Pair | Distance (Å) | In the cell | Least density (e/Å³) | First radius (Å) | Second radius (Å) |
| --- | --- | --- | --- | --- | --- |
| V3–F8 | 1.699 | 1 | 1.294 | 0.87 | 0.83 |
| V2–F4 | 1.701 | 1 | 1.285 | 0.87 | 0.83 |
| V3–F28 | 1.701 | 1 | 1.289 | 0.87 | 0.83 |
| V1–F11 | 1.708 | 1 | 1.259 | 0.87 | 0.84 |
| V2–F14 | 1.709 | 1 | 1.256 | 0.87 | 0.84 |
| V1–F25 | 1.715 | 1 | 1.237 | 0.87 | 0.84 |
| V1–F1 | 1.724 | 1 | 1.207 | 0.88 | 0.84 |
| V2–F22 | 1.728 | 1 | 1.190 | 0.88 | 0.85 |
| V2–F17 | 1.750 | 1 | 1.119 | 0.89 | 0.86 |
| V3–F16 | 1.776 | 1 | 1.014 | 0.91 | 0.87 |
| V1–F19 | 1.815 | 1 | 0.910 | 0.93 | 0.89 |
| V3–F9 | 1.818 | 1 | 0.909 | 0.93 | 0.89 |
| V3–F27 | 1.846 | 1 | 0.851 | 0.94 | 0.90 |
| V3–F23 | 1.873 | 1 | 0.793 | 0.96 | 0.92 |
| V1–F31 | 1.874 | 1 | 0.769 | 0.96 | 0.92 |
| V1–F5 | 1.883 | 1 | 0.748 | 0.96 | 0.92 |
| V2–F20 | 1.916 | 1 | 0.678 | 0.96 | 0.96 |
| V2–F18 | 1.940 | 1 | 0.634 | 0.97 | 0.97 |
| Pb1–F24 | 2.078 | 1 | 0.689 | 1.12 | 0.96 |
| Pb1–F13 | 2.083 | 1 | 0.670 | 1.12 | 0.96 |
| Pb2–F21 | 2.086 | 1 | 0.664 | 1.13 | 0.96 |
| Pb1–F6 | 2.092 | 1 | 0.663 | 1.13 | 0.96 |
| Pb1–F32 | 2.097 | 1 | 0.642 | 1.13 | 0.96 |
| Pb2–F7 | 2.102 | 1 | 0.636 | 1.14 | 0.97 |
| Pb2–F15 | 2.103 | 1 | 0.639 | 1.14 | 0.97 |
| Pb2–F29 | 2.119 | 1 | 0.618 | 1.14 | 0.97 |
| Pb2–F30 | 2.138 | 1 | 0.583 | 1.15 | 0.98 |
| Pb1–F3 | 2.142 | 1 | 0.588 | 1.14 | 1.01 |
| Pb2–F2 | 2.150 | 1 | 0.571 | 1.16 | 0.99 |
| Pb1–F30 | 2.318 | 1 | 0.363 | 1.23 | 1.09 |
| Pb2–F10 | 2.353 | 1 | 0.347 | 1.25 | 1.11 |
| Pb1–F29 | 2.373 | 1 | 0.318 | 1.26 | 1.12 |
| Pb1–F19 | 2.482 | 1 | 0.232 | 1.32 | 1.17 |
| Dy2–F12 | 2.151 | 1 | 0.550 | 1.16 | 0.99 |
| Dy3–F18 | 2.170 | 1 | 0.512 | 1.17 | 1.00 |
| Dy1–F12 | 2.173 | 1 | 0.519 | 1.17 | 1.00 |
| Dy2–F26 | 2.182 | 1 | 0.505 | 1.18 | 1.00 |
| Dy1–F26 | 2.185 | 1 | 0.501 | 1.18 | 1.01 |
| Dy3–F15 | 2.191 | 1 | 0.497 | 1.18 | 1.01 |
| Dy3–F20 | 2.204 | 1 | 0.465 | 1.19 | 1.01 |
| Dy1–F7 | 2.224 | 1 | 0.440 | 1.20 | 1.02 |
| Dy3–F2 | 2.226 | 1 | 0.450 | 1.20 | 1.02 |
| Dy2–F32 | 2.227 | 1 | 0.432 | 1.20 | 1.02 |
| Dy1–F3 | 2.233 | 1 | 0.451 | 1.21 | 1.03 |
| Dy2–F31 | 2.247 | 1 | 0.413 | 1.21 | 1.03 |
| Dy2–F5 | 2.249 | 1 | 0.409 | 1.21 | 1.03 |
| Dy1–F21 | 2.270 | 1 | 0.381 | 1.23 | 1.04 |
| Dy3–F23 | 2.271 | 1 | 0.402 | 1.23 | 1.04 |
| Dy2–F13 | 2.295 | 1 | 0.366 | 1.24 | 1.06 |
| Dy2–F6 | 2.300 | 1 | 0.371 | 1.22 | 1.08 |
| Dy1–F24 | 2.312 | 1 | 0.365 | 1.23 | 1.09 |
| Dy3–F27 | 2.341 | 1 | 0.333 | 1.24 | 1.10 |
| Dy1–F10 | 2.355 | 1 | 0.323 | 1.25 | 1.11 |
| Dy3–F16 | 2.381 | 1 | 0.280 | 1.29 | 1.10 |
| Dy3–F10 | 2.387 | 1 | 0.301 | 1.27 | 1.12 |
| Dy1–F9 | 2.435 | 1 | 0.244 | 1.31 | 1.12 |
| Dy2–F30 | 2.672 | 1 | 0.136 | 1.42 | 1.26 |

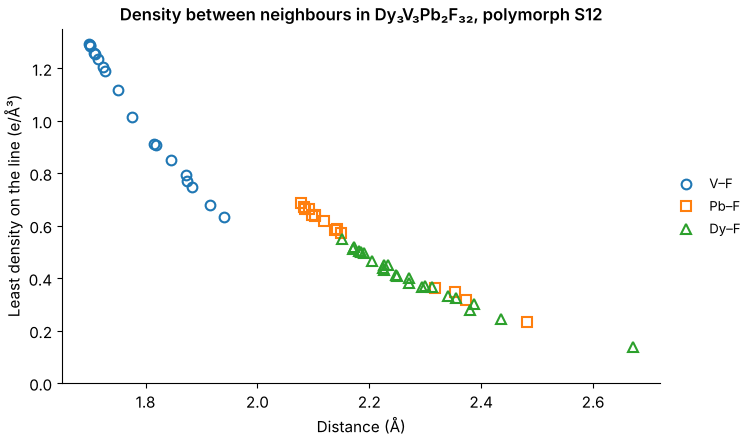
The least electron density on the straight line between each pair of neighbours, against their distance.

This is the density in e/Å³ along the densest contact of each pair of elements, against the share of the way from the first atom to the second.

| Share | V–F, 1.70 Å | Pb–F, 2.08 Å | Dy–F, 2.15 Å |
| --- | --- | --- | --- |
| 0.15 | 22 | 63.8 | 67.2 |
| 0.20 | 13.2 | 23.5 | 20 |
| 0.25 | 9.69 | 12.5 | 8.13 |
| 0.30 | 6.23 | 6.42 | 4.39 |
| 0.35 | 3.73 | 3.23 | 2.52 |
| 0.40 | 2.28 | 1.7 | 1.44 |
| 0.45 | 1.55 | 1.01 | 0.861 |
| 0.50 | 1.3 | 0.737 | 0.602 |
| 0.55 | 1.38 | 0.695 | 0.555 |
| 0.60 | 1.76 | 0.834 | 0.684 |
| 0.65 | 2.46 | 1.2 | 1.03 |
| 0.70 | 3.61 | 1.9 | 1.72 |
| 0.75 | 5.39 | 3.15 | 2.97 |
| 0.80 | 7.91 | 5.28 | 5.18 |
| 0.85 | 11.1 | 8.46 | 8.63 |

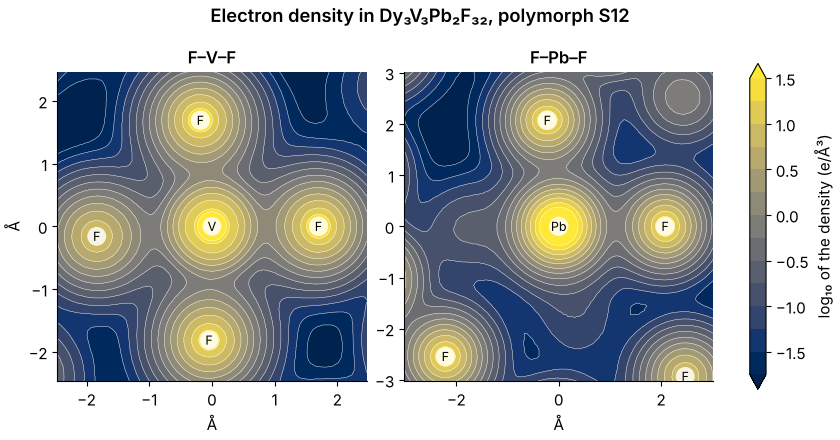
The density of all electrons in planes through F–V–F and F–Pb–F, with contours a quarter of a decade apart. Atoms within 0.35 Å of a plane are labelled.

The electron localisation function, ELF, is near 1 where electrons pair, 0.5 in a uniform gas, and near 0 between closed shells. It was found from the smooth valence orbitals on a grid of 32×42×90 points, so it is only qualitative near a nucleus, and means nothing inside the cores. These are its values along the same lines.

| Share | V–F | Pb–F | Dy–F |
| --- | --- | --- | --- |
| 0.25 | 0.77 | 0.19 | 0.20 |
| 0.30 | 0.76 | 0.14 | 0.30 |
| 0.35 | 0.65 | 0.19 | 0.33 |
| 0.40 | 0.45 | 0.27 | 0.28 |
| 0.45 | 0.27 | 0.29 | 0.20 |
| 0.50 | 0.24 | 0.26 | 0.17 |
| 0.55 | 0.38 | 0.28 | 0.23 |
| 0.60 | 0.59 | 0.43 | 0.43 |
| 0.65 | 0.74 | 0.65 | 0.67 |
| 0.70 | 0.79 | 0.78 | 0.81 |
| 0.75 | 0.77 | 0.79 | 0.83 |

| Pair | Mean ELF where the density is least |
| --- | --- |
| V–F | 0.21 |
| Pb–F | 0.20 |
| Dy–F | 0.15 |

Its maxima above 0.6 that lie over 0.45 Å from every nucleus mark bonding pairs, lone pairs, or the closed outer shell of an anion or a cation. One this close to a heavy atom can lie inside its core. In a void with almost no density the function is unreliable. Those over 0.5 Å beyond the nearest atom's covalent radius aren't listed. This is the highest beside each site.

| Nearest site | ELF | Fractional position | Distance (Å) | Next nearest | Its distance (Å) |
| --- | --- | --- | --- | --- | --- |
| F29 | 0.86 | 0.844 0.738 0.822 | 0.57 | F3 | 2.30 |
| F24 | 0.86 | 0.656 0.071 0.989 | 0.53 | F19 | 2.24 |
| F30 | 0.86 | 0.344 0.786 0.922 | 0.56 | Pb2 | 2.31 |
| F6 | 0.86 | 0.125 0.738 0.111 | 0.55 | Pb1 | 2.34 |
| F3 | 0.86 | 0.125 0.000 0.833 | 0.55 | F7 | 2.23 |
| F15 | 0.86 | 0.562 0.833 0.633 | 0.51 | Pb2 | 2.27 |
| F13 | 0.86 | 0.250 0.095 0.067 | 0.58 | Pb1 | 2.25 |
| F21 | 0.86 | 0.188 0.381 0.756 | 0.56 | F27 | 2.24 |
| F2 | 0.86 | 0.094 0.833 0.700 | 0.57 | Pb2 | 2.36 |
| F7 | 0.86 | 0.500 0.024 0.744 | 0.55 | F8 | 2.13 |
| F22 | 0.86 | 0.375 0.405 0.333 | 0.55 | V2 | 2.10 |
| F32 | 0.86 | 0.688 0.667 0.067 | 0.54 | Dy2 | 2.27 |
| F8 | 0.85 | 0.406 0.095 0.644 | 0.53 | V3 | 2.14 |
| F28 | 0.85 | 0.188 0.238 0.422 | 0.51 | V3 | 2.13 |
| F27 | 0.85 | 0.250 0.429 0.633 | 0.54 | F21 | 2.09 |
| F17 | 0.85 | 0.406 0.929 0.478 | 0.55 | V2 | 2.17 |
| F23 | 0.85 | 0.719 0.238 0.544 | 0.55 | V3 | 2.13 |
| F1 | 0.85 | 0.875 0.500 0.289 | 0.53 | V1 | 2.13 |
| F16 | 0.85 | 0.938 0.929 0.489 | 0.57 | V3 | 2.01 |
| F18 | 0.85 | 0.594 0.524 0.444 | 0.52 | V2 | 2.09 |
| F4 | 0.85 | 0.094 0.762 0.278 | 0.53 | V2 | 2.10 |
| F11 | 0.85 | 0.000 0.048 0.289 | 0.53 | V1 | 2.04 |
| F25 | 0.85 | 0.438 0.095 0.222 | 0.56 | V1 | 2.03 |
| F14 | 0.85 | 0.750 0.810 0.311 | 0.53 | V2 | 2.14 |
| F31 | 0.85 | 0.125 0.429 0.178 | 0.57 | V1 | 2.11 |
| F10 | 0.85 | 0.562 0.405 0.700 | 0.57 | F27 | 2.39 |
| F20 | 0.85 | 0.062 0.548 0.444 | 0.54 | V2 | 2.19 |
| F5 | 0.85 | 0.688 0.405 0.100 | 0.55 | V1 | 2.19 |
| F19 | 0.85 | 0.750 0.976 0.133 | 0.52 | V1 | 2.03 |
| F9 | 0.85 | 0.844 0.095 0.667 | 0.53 | V3 | 2.00 |
| F26 | 0.85 | 0.406 0.333 0.878 | 0.56 | F21 | 2.20 |
| F12 | 0.85 | 0.906 0.429 0.978 | 0.56 | Dy2 | 2.35 |
| V2 | 0.82 | 0.438 0.667 0.389 | 0.50 | F18 | 1.45 |
| V3 | 0.81 | 0.031 0.190 0.544 | 0.47 | F23 | 1.44 |
| V1 | 0.81 | 0.750 0.238 0.189 | 0.47 | F5 | 1.44 |

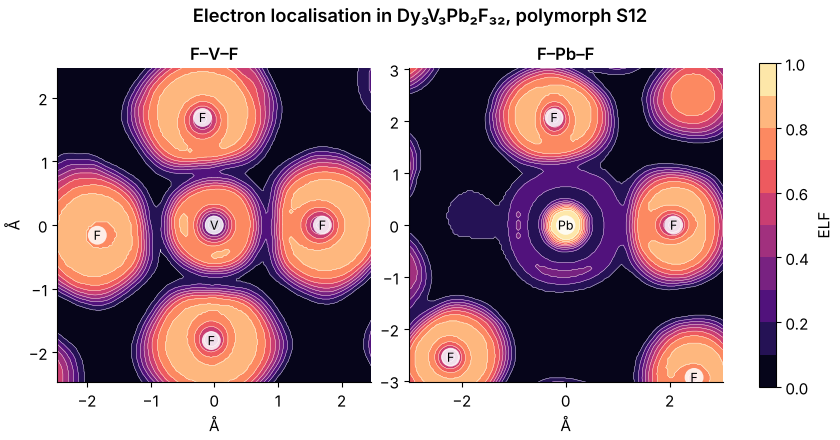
The electron localisation function of the valence electrons in planes through F–V–F and F–Pb–F. Atoms within 0.35 Å of a plane are labelled, and values inside their cores mean nothing. Any specks or ragged edges where the density is low are numerical noise.

VASP averages an electron's electrostatic energy in the smooth density over a small sphere round each nucleus. Between atoms of one element, a lower energy tends to bind the core electrons more tightly. It isn't a core level, which also feels exchange and correlation, and the true shape of the atom's own shells inside its sphere. So calculated core levels can split by more or less. These are VASP's values in eV, with the atoms in order of atomic number.

```
 average (electrostatic) potential at core
       1-121.2885       2-120.8466       3-120.4128       4-121.6965       5-120.8097
       6-120.7221       7-120.6673       8-122.4056       9-121.6029      10-121.0184
      11-121.5204      12-120.0264      13-120.4248      14-121.6320      15-121.0908
      16-122.3641      17-121.0621      18-120.7766      19-120.9726      20-120.8701
      21-120.9954      22-121.1848      23-121.5343      24-120.4548      25-121.5011
      26-120.2988      27-121.8312      28-122.1788      29-121.0069      30-121.3480
      31-120.8847      32-120.6506      33-108.9537      34-108.8952      35-109.7153
      36 -39.8331      37 -39.8155      38 -40.4151      39 -60.1490      40 -60.4498
```

| Site | Energy at the core (eV) | Below the element's mean (eV) | Madelung potential of the Bader charges (V) | Of the nominal charges (V) |
| --- | --- | --- | --- | --- |
| Dy1 | -39.833 | -0.19 | -20.36 | -27.41 |
| Dy2 | -39.816 | -0.21 | -20.96 | -28.45 |
| Dy3 | -40.415 | +0.39 | -19.67 | -25.90 |
| V1 | -108.954 | -0.23 | -26.66 | -49.65 |
| V2 | -108.895 | -0.29 | -26.35 | -49.49 |
| V3 | -109.715 | +0.53 | -25.08 | -46.76 |
| Pb1 | -60.149 | -0.15 | -22.81 | -35.61 |
| Pb2 | -60.450 | +0.15 | -22.19 | -34.14 |
| F1 | -121.288 | +0.16 | +5.96 | +12.82 |
| F2 | -120.847 | -0.28 | +9.14 | +13.45 |
| F3 | -120.413 | -0.71 | +8.45 | +12.21 |
| F4 | -121.697 | +0.57 | +5.51 | +12.01 |
| F5 | -120.810 | -0.32 | +8.80 | +14.14 |
| F6 | -120.722 | -0.41 | +7.36 | +10.48 |
| F7 | -120.667 | -0.46 | +8.39 | +12.16 |
| F8 | -122.406 | +1.28 | +6.76 | +15.35 |
| F9 | -121.603 | +0.48 | +9.11 | +16.16 |
| F10 | -121.018 | -0.11 | +10.26 | +13.99 |
| F11 | -121.520 | +0.39 | +5.42 | +11.71 |
| F12 | -120.026 | -1.10 | +9.46 | +11.77 |
| F13 | -120.425 | -0.70 | +7.78 | +11.30 |
| F14 | -121.632 | +0.50 | +5.99 | +12.72 |
| F15 | -121.091 | -0.04 | +8.77 | +13.06 |
| F16 | -122.364 | +1.24 | +9.07 | +16.47 |
| F17 | -121.062 | -0.07 | +6.59 | +13.49 |
| F18 | -120.777 | -0.35 | +9.13 | +14.37 |
| F19 | -120.973 | -0.15 | +7.70 | +14.24 |
| F20 | -120.870 | -0.26 | +9.31 | +14.88 |
| F21 | -120.995 | -0.13 | +9.22 | +13.82 |
| F22 | -121.185 | +0.06 | +5.83 | +12.52 |
| F23 | -121.534 | +0.41 | +9.28 | +15.68 |
| F24 | -120.455 | -0.67 | +8.03 | +11.89 |
| F25 | -121.501 | +0.37 | +5.88 | +12.59 |
| F26 | -120.299 | -0.83 | +9.58 | +12.06 |
| F27 | -121.831 | +0.70 | +10.40 | +17.82 |
| F28 | -122.179 | +1.05 | +6.09 | +13.82 |
| F29 | -121.007 | -0.12 | +9.09 | +14.26 |
| F30 | -121.348 | +0.22 | +9.49 | +14.39 |
| F31 | -120.885 | -0.24 | +8.62 | +13.93 |
| F32 | -120.651 | -0.48 | +8.21 | +11.59 |

The Madelung potentials are Ewald sums over point charges at the other nuclei. A higher one binds electrons more tightly, but it leaves out the atom's own charge and the shapes of its neighbours, so it need not follow small shifts. Their energy, E = ½ Σ qV, is -7.78 eV per atom with the Bader charges and -21.06 with the nominal ones.

## Optical properties of Dy3V3Pb2F32 in polymorph S12

It is one ordered structure, in space group P1.

#### Set-up

The cell has 40 atoms, and these vectors in Å, which fix the axes x, y and z and all fractional coordinates: a₁ = (5.3149, 0.0137, 0.0120); a₂ = (-1.0569, 6.8317, 0.0060); a₃ = (-0.1728, -0.3354, 14.1916). The 4f electrons of Dy are kept in the core, so their levels, moments and transitions are left out. The ground state is that of r²SCAN+rVV10 in VASP, at 600 eV on a 5×4×2 mesh, with 322 valence electrons.

```
       N       E                     dE             d eps       ncg     rms          rms(c)
DAV:   1    -0.471638914016E+03   -0.47164E+03   -0.65106E+00 14620   0.231E+01    0.529E+00
DAV:   2    -0.471592030031E+03    0.46884E-01   -0.13693E+00 16100   0.179E+01    0.404E+00
DAV:   3    -0.471430731555E+03    0.16130E+00   -0.29421E-01 16020   0.100E+01    0.190E+00
DAV:   4    -0.471409488152E+03    0.21243E-01   -0.68727E-02 17090   0.271E+00    0.869E-01
DAV:   5    -0.471410384815E+03   -0.89666E-03   -0.12986E-02 16800   0.116E+00    0.350E-01
DAV:   6    -0.471410279516E+03    0.10530E-03   -0.31795E-03 16160   0.845E-01    0.190E-01
DAV:   7    -0.471409824537E+03    0.45498E-03   -0.85445E-04 16380   0.460E-01    0.649E-02
DAV:   8    -0.471409811815E+03    0.12722E-04   -0.14611E-04 14110   0.119E-01    0.358E-02
DAV:   9    -0.471409796197E+03    0.15618E-04   -0.13189E-05  6650   0.633E-02    0.117E-02
DAV:  10    -0.471409787096E+03    0.91007E-05   -0.19499E-05  6440   0.464E-02
   1 F= -.47140979E+03 E0= -.47140979E+03  d E =-.472231E-27
```

Its density was then held while many empty bands were found on other meshes. ε₂ is the sum of the squared dipoles of all the vertical transitions at each energy, integrated by tetrahedra, and ε₁ follows from it by the Kramers–Kronig relation. This treats electrons and holes as independent, so it has no excitons, no local fields and no transitions that need a phonon. These are the optical run's main settings.

```
ENCUT = 600
NBANDS = 315
ISMEAR = -5
SIGMA = 0.03
METAGGA = R2SCAN
LUSE_VDW = True
BPARAM = 11.95
CPARAM = 0.0093
ICHARG = 11
LOPTICS = True
OMEGAMAX = 120
NEDOS = 12001
CSHIFT = 1e-06
```

#### Convergence

On the 3×2×2 mesh VASP's real part begins with the static tensor:

```
  frequency dependent      REAL DIELECTRIC FUNCTION (independent particle, no local field effects) density-density
     E(ev)        X           Y           Z          XY          YZ          ZX
    0.000000    3.042014    3.065547    3.074742   -0.004782    0.030519    0.000002
```

On the 4×3×2 mesh VASP's real part begins with the static tensor:

```
  frequency dependent      REAL DIELECTRIC FUNCTION (independent particle, no local field effects) density-density
     E(ev)        X           Y           Z          XY          YZ          ZX
    0.000000    3.017820    3.033222    3.055732   -0.000605    0.028373    0.000006
```

| Mesh | Distinct points | Bands | Complete to (eV) | Least direct gap (eV) | ε₁(0) along x | Along y | Along z | Mean |
| --- | --- | --- | --- | --- | --- | --- | --- | --- |
| 3×2×2 | 8 | 324 | 29.71 | 2.582 | 3.042 | 3.066 | 3.075 | 3.061 |
| 4×3×2 | 14 | 320 | 29.12 | 2.582 | 3.018 | 3.033 | 3.056 | 3.036 |

A run is complete up to its top band's lowest level, measured from the valence top. VASP rounds the number of bands up to suit its processors, so two meshes can have unlike numbers. The finer mesh is the one used from here on. As a check, the static limit was also summed directly from the dipoles at the mesh's points, as ε = 1 + (8π e²/V) Σ w r²/ΔE, where r² is the squared dipole as a mean over x, y and z, with e² = 14.400 eV Å, V = 515.52 Å³ and w each point's weight with its spins. That gives 3.028, against 3.036 from VASP. Up to 27 eV, where both runs are complete, this sum is 2.902 on the coarser mesh and 2.898 on the finer. The table shows how this sum and the oscillator strengths build up with the transitions' energy.

| Up to (eV) | ε₁(0) so far | Electrons' worth of strength |
| --- | --- | --- |
| 3 | 1.005 | 0.02 |
| 4 | 1.154 | 0.74 |
| 5 | 1.598 | 4.17 |
| 6 | 1.740 | 5.74 |
| 7 | 1.873 | 7.89 |
| 8 | 2.052 | 11.63 |
| 9 | 2.183 | 15.21 |
| 10 | 2.238 | 17.01 |
| 12 | 2.394 | 24.26 |
| 14 | 2.534 | 32.98 |
| 16 | 2.602 | 38.60 |
| 18 | 2.657 | 44.54 |
| 20 | 2.714 | 52.33 |
| 22 | 2.773 | 62.00 |
| 24 | 2.827 | 72.61 |
| 26 | 2.879 | 84.76 |
| 28 | 2.919 | 95.65 |
| 30 | 2.963 | 109.62 |
| all | 3.028 | 143.58 |

A complete set of bands would give about the cell's 322 electrons, so 178 are missing, all in transitions above 29.12 eV. One electron's strength at the energy ΔE adds (4π e² ħ²/mV)/ΔE² = 2.67 eV²/ΔE² to the static permittivity. So the permittivity here is too low, by at most 178 × 2.67/29.12² = 0.56, and by less as far as those transitions lie higher.

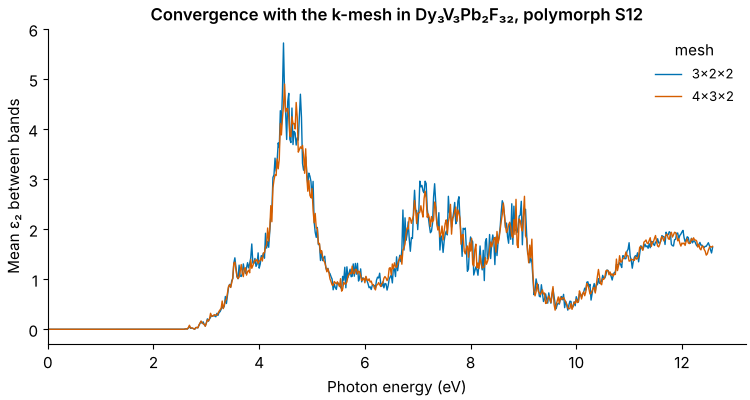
The mean ε₂ of transitions between bands on each k-mesh, as calculated, with no shift and no further smoothing.

#### The gap

The band edges were sought on the finer mesh and in a further run at the held density, at Γ and at the band edges' own points. These are VASP's levels in eV round the gap, where the edges and the least direct gap lie.

```
 k-point     2 :      -0.4000    0.2500    0.0000
  band No.  band energies     occupation
    160      -1.8464      2.00000
    161      -1.7674      2.00000
    162       0.8372      0.00000
    163       0.9017      0.00000
 k-point     1 :       0.0000    0.0000    0.0000
  band No.  band energies     occupation
    160      -1.7840      2.00000
    161      -1.7675      2.00000
    162       0.8144      0.00000
    163       0.9016      0.00000
```

So r²SCAN+rVV10 has the valence top at (-0.4, 0.25, 0) and the conduction bottom at Γ, and its gap is 0.8144 − (-1.7674) = 2.582 eV. The least direct gap is 2.582 eV, at Γ.

A semilocal functional tends to make gaps too narrow, so the levels were calculated again in the hybrid HSE06. A gap needs fewer k-points than a spectrum does. It was run at 500 eV on a 3×3×1 mesh, with the band edges' own points added at no weight where the mesh lacks them. r²SCAN was run first with the same settings and no rVV10, to give the starting orbitals and a gap to compare with.

```
 k-point     6 :      -0.4000    0.2500    0.0000
  band No.  band energies     occupation
    160      -1.8380      2.00000
    161      -1.7590      2.00000
    162       0.8395      0.00000
    163       0.9041      0.00000
 k-point     1 :       0.0000    0.0000    0.0000
  band No.  band energies     occupation
    160      -1.7756      2.00000
    161      -1.7607      2.00000
    162       0.8167      0.00000
    163       0.9039      0.00000
```

Its gap is 0.8167 − (-1.7590) = 2.576 eV, and its least direct gap among these few points 2.577 eV. The hybrid then took these settings and cycles.

```
ENCUT = 500
NBANDS = 180
GGA = PE
LHFCALC = True
HFSCREEN = 0.20787
PRECFOCK = Fast
```

```
       N       E                     dE             d eps       ncg     rms          rms(c)
DAV:   1    -0.286855280588E+03   -0.28686E+03   -0.72790E+00  3890   0.363E+01    0.463E+00
DAV:   2    -0.286549639846E+03    0.30564E+00   -0.99612E-01  4010   0.104E+01    0.250E+00
DAV:   3    -0.286573687861E+03   -0.24048E-01   -0.20195E-01  4030   0.561E+00    0.246E+00
DAV:   4    -0.286545281891E+03    0.28406E-01   -0.47807E-02  3930   0.287E+00    0.170E+00
DAV:   5    -0.286540804118E+03    0.44778E-02   -0.32825E-02  4110   0.176E+00    0.111E+00
DAV:   6    -0.286538489748E+03    0.23144E-02   -0.36474E-03  1980   0.852E-01    0.813E-01
DAV:   7    -0.286537259545E+03    0.12302E-02   -0.19051E-03  1480   0.568E-01    0.616E-01
DAV:   8    -0.286536869539E+03    0.39001E-03   -0.15157E-03  1430   0.411E-01
   1 F= -.28653687E+03 E0= -.28653687E+03  d E =-.115137E-98
```

These are its levels at every point that was run.

```
 k-point     1 :       0.0000    0.0000    0.0000
  band No.  band energies     occupation
    160      -2.8718      2.00000
    161      -2.8304      2.00000
    162       1.2134      0.00000
    163       1.2813      0.00000
 k-point     2 :       0.3333    0.0000    0.0000
  band No.  band energies     occupation
    160      -2.9432      2.00000
    161      -2.8472      2.00000
    162       1.2298      0.00000
    163       1.2827      0.00000
 k-point     3 :       0.0000    0.3333    0.0000
  band No.  band energies     occupation
    160      -2.9154      2.00000
    161      -2.8300      2.00000
    162       1.2229      0.00000
    163       1.2565      0.00000
 k-point     4 :       0.3333    0.3333    0.0000
  band No.  band energies     occupation
    160      -2.9389      2.00000
    161      -2.8744      2.00000
    162       1.2289      0.00000
    163       1.2778      0.00000
 k-point     5 :      -0.3333    0.3333    0.0000
  band No.  band energies     occupation
    160      -2.9300      2.00000
    161      -2.8415      2.00000
    162       1.2347      0.00000
    163       1.2806      0.00000
 k-point     6 :      -0.4000    0.2500    0.0000
  band No.  band energies     occupation
    160      -2.9459      2.00000
    161      -2.8420      2.00000
    162       1.2349      0.00000
    163       1.2832      0.00000
```

The valence top lies at (0, 0.333, 0) and the conduction bottom at Γ, so the gap is 1.2134 − (-2.8300) = 4.043 eV. Among these points the least direct gap is 4.044 eV, at Γ. At the same settings the hybrid thus changes the gap by +1.468 eV. Those settings, with no rVV10, a lower cutoff and fewer points, take the gap from r²SCAN+rVV10's 2.582 to 2.576 eV, which no error bar here covers. Against the gap of the spectrum's own bands, HSE06's lies 4.0434 − 2.5818 = 1.4616 eV higher. Moving all their empty levels up by that puts their least direct gap at 2.582 + 1.462 = 4.04 eV.

For an error bar both were run again on a 2×2×1 mesh. First r²SCAN, then HSE06:

```
 k-point     5 :      -0.4000    0.2500    0.0000
  band No.  band energies     occupation
    160      -1.8371      2.00000
    161      -1.7580      2.00000
    162       0.8394      0.00000
    163       0.9038      0.00000
 k-point     1 :       0.0000    0.0000    0.0000
  band No.  band energies     occupation
    160      -1.7742      2.00000
    161      -1.7596      2.00000
    162       0.8166      0.00000
    163       0.9036      0.00000
```

```
 k-point     3 :       0.0000    0.5000    0.0000
  band No.  band energies     occupation
    160      -2.9183      2.00000
    161      -2.8295      2.00000
    162       1.2271      0.00000
    163       1.2508      0.00000
 k-point     1 :       0.0000    0.0000    0.0000
  band No.  band energies     occupation
    160      -2.8712      2.00000
    161      -2.8317      2.00000
    162       1.2145      0.00000
    163       1.2814      0.00000
```

Here the gaps are 0.8166 − (-1.7580) = 2.575 eV and 1.2145 − (-2.8295) = 4.044 eV, so the hybrid's change is +1.469 eV. HSE06's gaps on the two meshes differ by |4.0434 − 4.0440| = 0.0006 eV.

Spin–orbit coupling was left out, since no p, d or f shell of arsenic or a heavier element makes up 5% of either band edge.

#### Which transitions are allowed

A transition's oscillator strength along an axis is f = ΔE |r|² / (ħ²/2m), with r the dipole between its two states, read from VASP's file WAVEDER. It is added up over degenerate levels, for one spin. ħ²/2m is 3.810 eV Å². Here and below, physical constants are CODATA's. V1 is the highest filled band and C1 the lowest empty one. Here a transition counts as allowed if f reaches 0.05 along some axis, as forbidden if it stays under 0.001, and as weak in between. These are the lowest at the points of the further run, among those from at most the 11 highest filled bands to at most the 7 lowest empty ones, with r²SCAN+rVV10's own energies.

At Γ:

| ΔE (eV) | From | To | r² along x, y, z (Å²) | f along x | f along y | f along z | Kind |
| --- | --- | --- | --- | --- | --- | --- | --- |
| 2.582 | V1 (F p 98%) | C1 (V d 80% and F p 19%) | 0.0000, 0.0000, 0.0001 | 0.0000 | 0.0000 | 0.0000 | forbidden |
| 2.598 | V2 (F p 98%) | C1 (V d 80% and F p 19%) | 0.0000, 0.0000, 0.0000 | 0.0000 | 0.0000 | 0.0000 | forbidden |
| 2.669 | V1 (F p 98%) | C2 (V d 78% and F p 21%) | 0.0000, 0.0000, 0.0000 | 0.0000 | 0.0000 | 0.0000 | forbidden |
| 2.686 | V2 (F p 98%) | C2 (V d 78% and F p 21%) | 0.0001, 0.0000, 0.0003 | 0.0001 | 0.0000 | 0.0002 | forbidden |
| 2.708 | V3 (F p 99%) | C1 (V d 80% and F p 19%) | 0.0003, 0.0000, 0.0000 | 0.0002 | 0.0000 | 0.0000 | forbidden |
| 2.783 | V4 (F p 98%) | C1 (V d 80% and F p 19%) | 0.0000, 0.0001, 0.0002 | 0.0000 | 0.0001 | 0.0001 | forbidden |
| 2.789 | V5 (F p 98%) | C1 (V d 80% and F p 19%) | 0.0000, 0.0004, 0.0000 | 0.0000 | 0.0003 | 0.0000 | forbidden |
| 2.795 | V3 (F p 99%) | C2 (V d 78% and F p 21%) | 0.0000, 0.0014, 0.0001 | 0.0000 | 0.0010 | 0.0001 | weak |
| 2.849 | V1 (F p 98%) | C3 (V d 78% and F p 21%) | 0.0012, 0.0003, 0.0017 | 0.0009 | 0.0002 | 0.0012 | weak |
| 2.866 | V2 (F p 98%) | C3 (V d 78% and F p 21%) | 0.0003, 0.0007, 0.0015 | 0.0002 | 0.0005 | 0.0011 | weak |
| 2.870 | V4 (F p 98%) | C2 (V d 78% and F p 21%) | 0.0005, 0.0000, 0.0000 | 0.0003 | 0.0000 | 0.0000 | forbidden |
| 2.876 | V5 (F p 98%) | C2 (V d 78% and F p 21%) | 0.0011, 0.0000, 0.0002 | 0.0008 | 0.0000 | 0.0001 | forbidden |

At (-0.4, 0.25, 0):

| ΔE (eV) | From | To | r² along x, y, z (Å²) | f along x | f along y | f along z | Kind |
| --- | --- | --- | --- | --- | --- | --- | --- |
| 2.605 | V1 (F p 98%) | C1 (V d 79% and F p 20%) | 0.0000, 0.0000, 0.0004 | 0.0000 | 0.0000 | 0.0002 | forbidden |
| 2.669 | V1 (F p 98%) | C2 (V d 79% and F p 20%) | 0.0006, 0.0000, 0.0033 | 0.0004 | 0.0000 | 0.0023 | weak |
| 2.684 | V2 (F p 98%) | C1 (V d 79% and F p 20%) | 0.0000, 0.0001, 0.0000 | 0.0000 | 0.0001 | 0.0000 | forbidden |
| 2.748 | V2 (F p 98%) | C2 (V d 79% and F p 20%) | 0.0001, 0.0003, 0.0001 | 0.0000 | 0.0002 | 0.0001 | forbidden |
| 2.759 | V3 (F p 98%) | C1 (V d 79% and F p 20%) | 0.0000, 0.0001, 0.0001 | 0.0000 | 0.0001 | 0.0001 | forbidden |
| 2.824 | V3 (F p 98%) | C2 (V d 79% and F p 20%) | 0.0001, 0.0001, 0.0015 | 0.0001 | 0.0001 | 0.0011 | weak |
| 2.864 | V4 (F p 97%) | C1 (V d 79% and F p 20%) | 0.0000, 0.0001, 0.0003 | 0.0000 | 0.0001 | 0.0003 | forbidden |
| 2.875 | V1 (F p 98%) | C3 (V d 77% and F p 21%) | 0.0005, 0.0004, 0.0008 | 0.0004 | 0.0003 | 0.0006 | forbidden |
| 2.884 | V5 (F p 98%) | C1 (V d 79% and F p 20%) | 0.0001, 0.0001, 0.0000 | 0.0001 | 0.0001 | 0.0000 | forbidden |
| 2.928 | V4 (F p 97%) | C2 (V d 79% and F p 20%) | 0.0001, 0.0038, 0.0077 | 0.0001 | 0.0029 | 0.0060 | weak |
| 2.948 | V5 (F p 98%) | C2 (V d 79% and F p 20%) | 0.0001, 0.0006, 0.0016 | 0.0001 | 0.0005 | 0.0012 | weak |
| 2.954 | V2 (F p 98%) | C3 (V d 77% and F p 21%) | 0.0001, 0.0002, 0.0025 | 0.0001 | 0.0002 | 0.0020 | weak |

The lowest transition, at Γ, goes from F p 98% to V d 80% and F p 19%. It is forbidden. None of the transitions listed is allowed.

#### The spectrum

These are rows of VASP's imaginary part, every 0.1 eV and then every 0.5, on the 4×3×2 mesh, from just under the gap, before any shift.

```
  frequency dependent IMAGINARY DIELECTRIC FUNCTION (independent particle, no local field effects) density-density
     E(ev)      X         Y         Z        XY        YZ        ZX
    2.300000    0.000000    0.000000    0.000000    0.000000    0.000000    0.000000
    2.400000    0.000000    0.000000    0.000000    0.000000    0.000000    0.000000
    2.500000    0.000000    0.000000    0.000000    0.000000    0.000000    0.000000
    2.600000    0.005745    0.006603    0.008520   -0.000060    0.000308   -0.002325
    2.700000    0.025212    0.002771    0.071223   -0.002701    0.006166   -0.037831
    2.800000    0.027082    0.034187    0.080299    0.009254    0.017389   -0.001740
    2.900000    0.032473    0.114420    0.359352   -0.002254    0.154230   -0.017899
    3.000000    0.042070    0.064752    0.258041   -0.010348    0.018020   -0.007168
    3.100000    0.141429    0.275471    0.269035    0.001187    0.052873   -0.039859
    3.200000    0.210903    0.320616    0.281440    0.031794    0.052799   -0.058583
    3.300000    0.421587    0.746707    0.913760    0.119330    0.026823   -0.056991
    3.400000    0.499406    0.745810    0.982212    0.029979    0.223588   -0.213962
    3.500000    0.812544    1.031394    1.178359    0.014820    0.238168   -0.320035
    3.600000    0.779790    0.917747    1.277299    0.034510    0.098419   -0.082732
    3.700000    0.751828    0.874901    1.429616    0.112383   -0.162787   -0.060747
    3.800000    1.111704    0.839415    1.787349    0.055909   -0.018871   -0.121087
    3.900000    1.154653    1.078188    1.699258   -0.163043    0.083648   -0.021510
    4.000000    1.126351    1.386194    1.539761   -0.163453    0.229848   -0.198317
    4.100000    1.261396    1.259957    1.820962   -0.217534    0.156346   -0.211701
    4.200000    1.794194    1.655023    2.080291    0.139558    0.056995   -0.356994
    4.300000    2.552977    3.940572    2.964609    0.181227    0.340214   -0.231966
    4.400000    3.669451    5.303722    3.964878    0.188221    0.627353   -0.700011
    4.500000    4.878540    4.677104    3.217373   -0.230601    0.907855    0.447104
    4.600000    4.280786    3.780049    3.134500   -0.005742    0.530437    0.470969
    4.700000    4.607923    3.512472    5.439875   -0.075932    0.950288   -0.423771
    4.800000    3.658077    3.644624    3.488340    0.040968    0.091127    0.641944
    4.900000    2.909402    2.386811    3.455863   -0.452870   -0.766081    0.612859
    5.000000    2.909352    2.659603    2.978130   -0.484708   -0.186855    0.605485
    5.100000    2.745101    1.770400    1.626174   -0.155971   -0.187509    0.051450
    5.200000    1.505995    1.311414    1.391204   -0.157510   -0.106032    0.019497
    5.300000    1.246824    1.166912    1.389345   -0.131659    0.032408   -0.076022
    5.400000    0.748953    0.814335    1.051873    0.056382    0.020681    0.054708
    5.500000    0.831406    0.838744    1.098912    0.049556   -0.021175    0.019596
    5.600000    0.980471    0.847141    1.020112    0.078487   -0.085096    0.020462
    5.700000    1.060915    1.244139    0.936007   -0.063466   -0.061456    0.094972
    5.800000    1.342338    1.079670    0.923124   -0.013454   -0.003488    0.122807
    5.900000    1.153284    1.140212    0.946693   -0.031520   -0.004688    0.082652
    6.000000    0.931042    0.824368    0.941466   -0.010284   -0.100494    0.227609
    6.100000    0.909886    0.935692    0.923574   -0.018260    0.035957    0.260033
    6.200000    0.717027    0.849041    0.766942    0.039977    0.009181    0.143179
    6.300000    0.806558    0.764940    0.914899   -0.043916   -0.056359    0.118581
    6.400000    0.962792    1.093976    0.884968   -0.006534   -0.029603    0.127791
    6.500000    0.927143    1.374875    0.864106    0.177435   -0.045672    0.271667
    6.600000    1.274088    1.387881    1.011637    0.155849   -0.116971    0.201133
    6.700000    1.437384    1.470702    0.956733    0.166652    0.032819    0.131212
    6.800000    2.417102    2.218145    1.413270    0.222521    0.128087    0.292794
    6.900000    2.451413    2.075603    1.843280   -0.117865   -0.070005    0.394861
    7.000000    2.910962    2.032870    2.229919    0.005848   -0.245177    0.031845
    7.100000    2.501687    1.839389    1.834525    0.395321   -0.423354   -0.195582
    7.200000    2.577392    2.073321    2.278522    0.102645   -0.870908   -0.090187
    7.300000    1.874341    2.159195    1.908232    0.300564   -0.660085    0.098057
    7.400000    1.618329    2.303539    2.211197    0.121060   -0.665054    0.091522
    7.500000    1.660971    1.795732    2.414897    0.049916   -0.412342   -0.044855
    7.600000    1.787978    2.313918    2.610485    0.251397    0.139555   -0.300810
    7.700000    1.767705    2.794245    2.688782   -0.046417    0.706957   -0.413389
    7.800000    1.507184    2.809982    2.290200   -0.302018    0.726679   -0.116368
    7.900000    1.598628    1.383226    1.594524   -0.181062    0.073960   -0.077290
    8.000000    1.384426    1.726702    1.724051   -0.139268    0.117954   -0.248316
    8.100000    1.279791    1.588132    2.404568    0.001753    0.077683    0.092012
    8.200000    1.052652    1.406397    1.351738   -0.254448    0.287266   -0.135436
    8.300000    1.812204    0.785785    1.209368    0.056597   -0.115870    0.053994
    8.400000    2.040082    1.275729    1.667644    0.061453    0.038259   -0.026337
    8.500000    2.739700    1.554975    2.049747    0.099564   -0.193694    0.107250
    8.600000    2.522871    2.382420    2.001239    0.275519    0.038704    0.128463
    8.700000    1.889785    2.554116    1.803204    0.096800    0.083385    0.083265
    8.800000    1.897798    1.610193    1.810742    0.043435   -0.522344    0.217016
    8.900000    1.210996    1.757795    1.947894    0.066701   -0.409262   -0.196510
    9.000000    2.034200    2.454896    2.521683    0.092456    0.079395   -0.281547
    9.100000    1.058645    0.966832    1.370290   -0.015736   -0.057071   -0.101062
    9.200000    1.075369    0.460977    0.810206   -0.166904   -0.186574    0.225762
    9.300000    0.881677    0.398815    0.863491    0.054946   -0.104124    0.059713
    9.400000    0.997797    0.512485    0.728172   -0.057009   -0.118610   -0.004045
    9.500000    0.902503    0.418868    0.692107    0.060838    0.008150    0.052882
    9.600000    0.414865    0.306416    0.356962    0.090855    0.061549    0.108466
    9.700000    0.825654    0.575247    0.831550    0.006702    0.097959    0.209276
    9.800000    0.573266    0.467774    0.563460    0.110253    0.055329    0.130982
    9.900000    0.544783    0.501940    0.738227   -0.012027   -0.124059    0.011033
   10.000000    0.640766    0.522660    0.718197    0.051600    0.007546   -0.123342
   10.100000    0.547705    0.565547    0.565880    0.093407   -0.030893   -0.025551
   10.200000    0.849007    0.831652    1.173457    0.087204    0.020686    0.388723
   10.300000    0.708595    0.765104    0.764972   -0.015604    0.112024    0.140923
   10.400000    1.312346    0.912813    1.255754    0.271480    0.220248    0.391058
   10.500000    1.060771    1.046197    1.097449   -0.003271    0.012689   -0.028500
   10.600000    1.070536    1.392698    0.959862   -0.018138   -0.006417    0.007139
   10.700000    1.027174    1.032063    0.989908    0.037500   -0.073182    0.040229
   10.800000    1.499391    1.164267    1.118708   -0.012457    0.087752    0.068895
   10.900000    1.492299    1.430265    1.267466   -0.066723   -0.136871    0.056747
   11.000000    1.404774    1.281191    1.203265   -0.182204    0.014442    0.117226
   11.100000    1.411570    1.302708    1.466999   -0.050024   -0.005400    0.143687
   11.200000    1.934171    1.656128    1.601587   -0.375550    0.037303   -0.003102
   11.300000    1.900204    1.570945    1.754442   -0.080004    0.074076    0.079208
   11.400000    1.884483    1.941336    1.676657   -0.176510    0.252133    0.073015
   11.500000    1.848160    2.053751    1.740357   -0.076960    0.219808    0.070978
   11.600000    1.618068    2.052439    1.742744   -0.020293    0.243588   -0.012325
   11.700000    1.816399    2.032420    1.836659   -0.008321   -0.000309   -0.169112
   11.800000    1.824289    2.235465    1.979084    0.065331   -0.158128   -0.082147
   11.900000    2.144223    1.823437    1.699979   -0.007173    0.092968   -0.158872
   12.000000    1.813422    1.753800    1.640204    0.018284    0.096278   -0.026728
   12.100000    1.842863    1.863738    1.780052   -0.024661    0.084269    0.023651
   12.200000    1.735631    1.863801    1.788969    0.047922    0.023323   -0.068498
   12.300000    1.585437    1.701783    1.548563    0.024352    0.065447   -0.018576
   12.400000    1.664406    1.791543    1.514651   -0.005439    0.078593   -0.043076
   12.500000    1.653686    1.607557    1.505298    0.000796    0.130123   -0.014120
   13.000000    1.370861    1.347944    1.477065    0.008439    0.063380   -0.068003
   13.500000    1.141800    1.101702    1.373005   -0.097183   -0.005438    0.024535
   14.000000    0.962002    0.921111    1.070242   -0.093071    0.027143    0.025756
   14.500000    0.862394    0.780214    0.947610   -0.028980   -0.026555   -0.080746
   15.000000    0.727681    0.702346    0.761750   -0.048041    0.012570   -0.045161
   15.500000    0.696820    0.674905    0.715933   -0.037367   -0.003128   -0.012403
   16.000000    0.745281    0.759663    0.707085   -0.064824    0.013476    0.000211
   16.500000    0.735781    0.758580    0.805780   -0.003036    0.027422   -0.036237
   17.000000    0.764637    0.729768    0.705710    0.033753    0.007762    0.017685
   17.500000    0.837462    0.742901    0.751507   -0.016981    0.014566    0.015478
   18.000000    0.790608    0.773094    0.799834   -0.014611    0.035943   -0.001707
   18.500000    0.914236    0.774206    0.824826    0.000062    0.030490   -0.034923
   19.000000    0.834336    0.871060    0.798107   -0.019284   -0.006291   -0.013083
   19.500000    0.932024    0.922093    0.817484    0.001295   -0.003952   -0.011344
   20.000000    0.947661    0.982907    0.905582    0.024492    0.030020    0.001034
   20.500000    0.913050    1.021022    0.943698   -0.005744    0.034409    0.030132
   21.000000    0.959386    1.020648    0.900364    0.033456    0.020631   -0.000229
   21.500000    0.941154    1.032848    0.895787    0.023425   -0.005317   -0.021862
   22.000000    0.967352    1.039391    1.006296    0.016645   -0.024024   -0.035390
   22.500000    1.032952    0.958322    0.959576    0.013002   -0.011869   -0.039980
   23.000000    0.987980    0.971500    0.927196    0.024951   -0.007175   -0.011420
   23.500000    0.924869    0.884028    0.888335    0.032081   -0.036443    0.011462
```

Every transition under 30 eV was moved up by the 1.462 eV that brings the gap to HSE06's, with its dipole kept, and ε₁ was found again. That takes the mean static permittivity from 3.04 to 2.71, with principal values from 2.69 to 2.74.

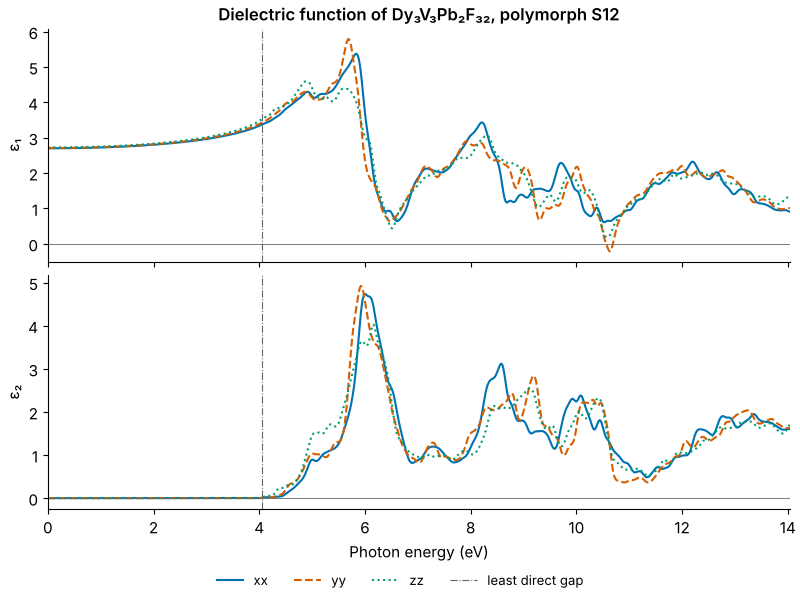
The real (top) and imaginary (bottom) diagonal parts of the dielectric tensor from independent transitions in r²SCAN+rVV10, moved up by 1.46 eV to HSE06's gap, smoothed by 0.05 eV.

The table gives the tensor that results, in the axes above, each value as a mean over 0.02 eV. The complex index is n + ik = √ε, the absorption coefficient is α = 4πk/λ, and the reflectance face on is |(√ε − 1)/(√ε + 1)|². In the table n, k and α are those of the mean of the tensor's diagonal, and R is the mean over its three principal polarisations.

| Energy (eV) | ε₁ xx | ε₁ yy | ε₁ zz | ε₁ xy | ε₁ xz | ε₁ yz | ε₂ xx | ε₂ yy | ε₂ zz | ε₂ xy | ε₂ xz | ε₂ yz | n | k | α (1/µm) | R (%) |
| --- | --- | --- | --- | --- | --- | --- | --- | --- | --- | --- | --- | --- | --- | --- | --- | --- |
| 0.0 | 2.70 | 2.71 | 2.72 | 0.00 | 0.00 | 0.02 | 0.00 | 0.00 | 0.00 | 0.00 | 0.00 | 0.00 | 1.646 | 0.000 | 0.00 | 6.0 |
| 0.5 | 2.71 | 2.71 | 2.73 | 0.00 | 0.00 | 0.02 | 0.00 | 0.00 | 0.00 | 0.00 | 0.00 | 0.00 | 1.648 | 0.000 | 0.00 | 6.0 |
| 1.0 | 2.72 | 2.73 | 2.75 | 0.00 | 0.00 | 0.02 | 0.00 | 0.00 | 0.00 | 0.00 | 0.00 | 0.00 | 1.653 | 0.000 | 0.00 | 6.1 |
| 1.5 | 2.75 | 2.76 | 2.78 | 0.00 | 0.00 | 0.02 | 0.00 | 0.00 | 0.00 | 0.00 | 0.00 | 0.00 | 1.663 | 0.000 | 0.00 | 6.2 |
| 2.0 | 2.80 | 2.81 | 2.83 | 0.00 | 0.00 | 0.02 | 0.00 | 0.00 | 0.00 | 0.00 | 0.00 | 0.00 | 1.678 | 0.000 | 0.00 | 6.4 |
| 2.5 | 2.87 | 2.88 | 2.90 | 0.00 | 0.00 | 0.03 | 0.00 | 0.00 | 0.00 | 0.00 | 0.00 | 0.00 | 1.698 | 0.000 | 0.00 | 6.7 |
| 3.0 | 2.96 | 2.98 | 3.01 | 0.00 | 0.00 | 0.03 | 0.00 | 0.00 | 0.00 | 0.00 | 0.00 | 0.00 | 1.728 | 0.000 | 0.00 | 7.1 |
| 3.1 | 2.99 | 3.01 | 3.04 | 0.00 | -0.01 | 0.03 | 0.00 | 0.00 | 0.00 | 0.00 | 0.00 | 0.00 | 1.735 | 0.000 | 0.00 | 7.2 |
| 3.2 | 3.01 | 3.03 | 3.07 | 0.00 | -0.01 | 0.04 | 0.00 | 0.00 | 0.00 | 0.00 | 0.00 | 0.00 | 1.743 | 0.000 | 0.00 | 7.3 |
| 3.3 | 3.04 | 3.06 | 3.10 | 0.00 | -0.01 | 0.04 | 0.00 | 0.00 | 0.00 | 0.00 | 0.00 | 0.00 | 1.751 | 0.000 | 0.00 | 7.5 |
| 3.4 | 3.07 | 3.10 | 3.13 | 0.00 | -0.01 | 0.04 | 0.00 | 0.00 | 0.00 | 0.00 | 0.00 | 0.00 | 1.761 | 0.000 | 0.00 | 7.6 |
| 3.5 | 3.10 | 3.13 | 3.17 | 0.00 | -0.01 | 0.04 | 0.00 | 0.00 | 0.00 | 0.00 | 0.00 | 0.00 | 1.771 | 0.000 | 0.00 | 7.7 |
| 3.6 | 3.14 | 3.17 | 3.22 | 0.00 | -0.01 | 0.05 | 0.00 | 0.00 | 0.00 | 0.00 | 0.00 | 0.00 | 1.782 | 0.000 | 0.00 | 7.9 |
| 3.7 | 3.18 | 3.21 | 3.26 | 0.00 | -0.02 | 0.05 | 0.00 | 0.00 | 0.00 | 0.00 | 0.00 | 0.00 | 1.794 | 0.000 | 0.00 | 8.1 |
| 3.8 | 3.22 | 3.26 | 3.32 | 0.00 | -0.02 | 0.05 | 0.00 | 0.00 | 0.00 | 0.00 | 0.00 | 0.00 | 1.808 | 0.000 | 0.00 | 8.3 |
| 3.9 | 3.27 | 3.32 | 3.39 | 0.00 | -0.03 | 0.06 | 0.00 | 0.00 | 0.00 | 0.00 | 0.00 | 0.00 | 1.824 | 0.000 | 0.00 | 8.5 |
| 4.0 | 3.33 | 3.38 | 3.47 | 0.00 | -0.03 | 0.06 | 0.00 | 0.00 | 0.00 | 0.00 | 0.00 | 0.00 | 1.842 | 0.000 | 0.00 | 8.8 |
| 4.1 | 3.41 | 3.46 | 3.60 | 0.00 | -0.05 | 0.07 | 0.00 | 0.00 | 0.00 | 0.00 | 0.00 | 0.00 | 1.868 | 0.001 | 0.04 | 9.2 |
| 4.2 | 3.45 | 3.55 | 3.61 | 0.00 | -0.02 | 0.08 | 0.01 | 0.01 | 0.04 | 0.00 | -0.01 | 0.01 | 1.881 | 0.006 | 0.24 | 9.3 |
| 4.3 | 3.57 | 3.67 | 3.86 | 0.00 | -0.06 | 0.11 | 0.01 | 0.02 | 0.05 | 0.00 | 0.00 | 0.01 | 1.923 | 0.007 | 0.31 | 10.0 |
| 4.4 | 3.65 | 3.76 | 3.77 | 0.00 | -0.05 | 0.06 | 0.03 | 0.08 | 0.22 | 0.00 | 0.01 | 0.05 | 1.930 | 0.029 | 1.27 | 10.1 |
| 4.5 | 3.83 | 4.01 | 3.91 | 0.01 | -0.09 | 0.12 | 0.09 | 0.15 | 0.27 | -0.02 | -0.06 | 0.08 | 1.979 | 0.043 | 1.95 | 10.8 |
| 4.6 | 3.92 | 3.98 | 4.03 | 0.03 | -0.09 | 0.04 | 0.18 | 0.37 | 0.28 | 0.00 | -0.06 | 0.07 | 1.995 | 0.069 | 3.22 | 11.1 |
| 4.7 | 4.06 | 4.12 | 4.29 | 0.01 | -0.11 | 0.04 | 0.31 | 0.37 | 0.39 | 0.03 | -0.07 | 0.03 | 2.040 | 0.087 | 4.15 | 11.8 |
| 4.8 | 4.17 | 4.28 | 4.49 | 0.00 | -0.15 | 0.19 | 0.40 | 0.57 | 0.47 | 0.04 | -0.13 | 0.02 | 2.080 | 0.116 | 5.63 | 12.4 |
| 4.9 | 4.29 | 4.31 | 4.45 | -0.03 | -0.12 | 0.10 | 0.64 | 0.90 | 1.12 | 0.01 | -0.22 | 0.17 | 2.097 | 0.212 | 10.50 | 13.0 |
| 5.0 | 4.02 | 4.11 | 4.37 | 0.11 | 0.27 | -0.17 | 1.07 | 1.19 | 1.76 | 0.04 | -0.53 | 0.31 | 2.067 | 0.324 | 16.43 | 13.3 |
| 5.1 | 4.21 | 4.18 | 4.30 | 0.02 | 0.05 | -0.20 | 0.87 | 1.06 | 1.52 | 0.15 | -0.08 | -0.15 | 2.075 | 0.277 | 14.32 | 13.0 |
| 5.2 | 4.22 | 4.07 | 3.99 | -0.17 | 0.06 | 0.17 | 1.16 | 1.08 | 1.44 | 0.08 | -0.18 | -0.16 | 2.045 | 0.300 | 15.82 | 12.7 |
| 5.3 | 4.27 | 4.40 | 4.13 | -0.20 | 0.15 | 0.25 | 1.12 | 1.08 | 1.93 | -0.10 | -0.24 | 0.17 | 2.092 | 0.329 | 17.65 | 13.5 |
| 5.4 | 4.32 | 4.56 | 3.98 | -0.08 | 0.00 | 0.23 | 1.10 | 1.28 | 1.71 | -0.18 | -0.15 | 0.05 | 2.095 | 0.326 | 17.82 | 13.5 |
| 5.5 | 4.51 | 4.62 | 4.28 | 0.00 | 0.12 | 0.22 | 1.31 | 1.29 | 1.69 | -0.11 | -0.21 | 0.21 | 2.141 | 0.334 | 18.61 | 14.2 |
| 5.6 | 4.80 | 5.43 | 4.50 | 0.16 | 0.05 | 0.35 | 1.62 | 1.32 | 2.11 | -0.15 | -0.23 | 0.12 | 2.247 | 0.375 | 21.26 | 16.0 |
| 5.7 | 4.93 | 6.06 | 4.47 | 0.10 | 0.34 | 0.36 | 1.87 | 2.32 | 2.34 | 0.07 | -0.26 | 0.05 | 2.318 | 0.469 | 27.11 | 17.5 |
| 5.8 | 5.28 | 4.85 | 4.14 | 0.01 | 0.25 | 0.14 | 2.58 | 4.40 | 3.15 | 0.49 | -0.27 | 0.94 | 2.301 | 0.734 | 43.16 | 19.7 |
| 5.9 | 5.27 | 4.10 | 3.80 | -0.53 | 0.74 | 0.18 | 3.81 | 5.16 | 3.60 | -0.01 | -0.10 | 0.66 | 2.287 | 0.915 | 54.74 | 21.6 |
| 6.0 | 3.56 | 2.27 | 2.86 | 0.13 | 0.56 | -0.55 | 4.94 | 4.64 | 3.65 | -0.02 | 0.26 | 0.55 | 2.022 | 1.091 | 66.33 | 21.9 |
| 6.1 | 2.80 | 1.72 | 2.83 | -0.08 | 0.29 | -0.57 | 4.90 | 3.76 | 3.68 | 0.40 | 0.43 | 0.34 | 1.903 | 1.082 | 66.88 | 20.9 |
| 6.2 | 1.34 | 1.74 | 1.10 | -0.14 | 0.60 | -0.81 | 3.89 | 3.14 | 3.76 | -0.05 | 0.50 | 0.20 | 1.620 | 1.110 | 69.74 | 20.7 |
| 6.3 | 1.06 | 0.97 | 1.20 | -0.16 | 0.13 | -0.64 | 3.58 | 3.19 | 3.73 | -0.37 | 0.40 | -0.18 | 1.539 | 1.137 | 72.60 | 20.7 |
| 6.4 | 0.81 | 0.82 | 0.96 | -0.03 | -0.09 | -0.32 | 2.81 | 2.88 | 3.19 | -0.27 | 0.32 | -0.31 | 1.404 | 1.053 | 68.32 | 18.5 |
| 6.5 | 1.07 | 0.50 | 0.40 | 0.11 | -0.45 | -0.15 | 2.35 | 2.06 | 2.04 | -0.20 | 0.20 | -0.27 | 1.205 | 0.891 | 58.69 | 15.5 |
| 6.6 | 0.53 | 0.77 | 0.81 | 0.04 | -0.08 | -0.04 | 2.05 | 1.71 | 1.39 | -0.22 | 0.04 | -0.07 | 1.131 | 0.759 | 50.79 | 11.5 |
| 6.7 | 0.75 | 1.05 | 1.06 | 0.16 | -0.10 | -0.01 | 1.46 | 1.26 | 1.30 | -0.10 | -0.07 | -0.01 | 1.139 | 0.588 | 39.96 | 7.6 |
| 6.8 | 1.00 | 1.26 | 1.21 | 0.22 | 0.06 | -0.18 | 0.93 | 1.04 | 1.07 | -0.16 | 0.03 | -0.04 | 1.161 | 0.437 | 30.11 | 4.8 |
| 6.9 | 1.57 | 1.59 | 1.49 | 0.15 | -0.01 | -0.11 | 0.81 | 0.98 | 1.01 | -0.04 | 0.04 | -0.04 | 1.296 | 0.361 | 25.23 | 4.1 |
| 7.0 | 1.82 | 1.76 | 1.61 | 0.12 | 0.04 | -0.15 | 1.04 | 0.90 | 1.05 | 0.07 | -0.12 | 0.01 | 1.365 | 0.366 | 25.95 | 4.7 |
| 7.1 | 2.14 | 2.13 | 1.80 | 0.02 | 0.15 | -0.10 | 0.91 | 0.86 | 0.94 | 0.05 | 0.02 | -0.09 | 1.457 | 0.311 | 22.39 | 5.0 |
| 7.2 | 2.17 | 2.13 | 2.03 | 0.07 | 0.17 | -0.14 | 1.18 | 1.11 | 1.04 | -0.02 | 0.17 | -0.15 | 1.499 | 0.370 | 26.98 | 6.0 |
| 7.3 | 2.06 | 1.97 | 1.94 | 0.09 | 0.04 | -0.16 | 1.25 | 1.45 | 0.89 | -0.03 | 0.18 | 0.05 | 1.469 | 0.407 | 30.11 | 6.2 |
| 7.4 | 2.03 | 1.85 | 2.02 | 0.14 | 0.12 | -0.10 | 1.09 | 0.91 | 0.95 | 0.00 | 0.12 | 0.02 | 1.443 | 0.341 | 25.54 | 5.2 |
| 7.5 | 1.98 | 2.18 | 2.09 | 0.10 | 0.04 | -0.04 | 0.95 | 0.99 | 1.06 | -0.07 | 0.22 | -0.01 | 1.482 | 0.337 | 25.63 | 5.6 |
| 7.6 | 2.14 | 2.17 | 2.14 | 0.16 | -0.04 | -0.12 | 0.89 | 0.90 | 0.91 | 0.03 | 0.10 | 0.02 | 1.496 | 0.300 | 23.13 | 5.3 |
| 7.7 | 2.40 | 2.44 | 2.38 | 0.01 | 0.05 | -0.19 | 0.80 | 0.93 | 0.94 | 0.04 | 0.15 | 0.02 | 1.577 | 0.282 | 22.01 | 6.1 |
| 7.8 | 2.63 | 2.73 | 2.46 | 0.13 | 0.00 | -0.17 | 0.78 | 0.91 | 1.08 | -0.04 | 0.06 | -0.13 | 1.639 | 0.282 | 22.28 | 6.9 |
| 7.9 | 2.80 | 3.00 | 2.57 | 0.24 | 0.10 | -0.20 | 0.87 | 1.07 | 1.11 | 0.04 | 0.19 | -0.14 | 1.698 | 0.300 | 24.03 | 7.8 |
| 8.0 | 3.14 | 2.76 | 2.45 | 0.16 | -0.05 | -0.12 | 1.20 | 1.51 | 0.94 | 0.12 | 0.25 | -0.18 | 1.706 | 0.356 | 28.86 | 8.4 |
| 8.1 | 3.24 | 2.83 | 2.74 | 0.05 | -0.11 | -0.01 | 1.38 | 1.63 | 1.08 | 0.18 | 0.26 | -0.02 | 1.756 | 0.389 | 31.92 | 9.4 |
| 8.2 | 3.49 | 2.93 | 2.94 | -0.06 | -0.12 | -0.18 | 1.80 | 1.74 | 1.32 | 0.11 | 0.26 | 0.08 | 1.821 | 0.445 | 36.98 | 10.7 |
| 8.3 | 3.29 | 2.48 | 3.14 | -0.10 | -0.06 | -0.44 | 2.72 | 2.32 | 1.60 | 0.33 | 0.25 | 0.04 | 1.826 | 0.606 | 51.02 | 12.7 |
| 8.4 | 2.58 | 2.39 | 2.98 | 0.12 | -0.40 | -0.28 | 3.12 | 2.27 | 2.26 | -0.21 | 0.45 | -0.22 | 1.779 | 0.717 | 61.04 | 13.9 |
| 8.5 | 2.44 | 2.39 | 2.51 | 0.37 | -0.51 | -0.49 | 2.88 | 2.06 | 2.08 | 0.07 | -0.23 | -0.25 | 1.708 | 0.685 | 59.03 | 12.5 |
| 8.6 | 1.74 | 2.28 | 2.37 | -0.02 | -0.11 | -0.25 | 3.68 | 2.36 | 2.20 | 0.39 | -0.18 | -0.81 | 1.674 | 0.821 | 71.55 | 14.4 |
| 8.7 | 1.19 | 2.24 | 2.25 | 0.07 | -0.03 | -0.05 | 2.03 | 2.32 | 1.86 | 0.32 | 0.00 | -0.65 | 1.533 | 0.675 | 59.51 | 11.1 |
| 8.8 | 1.06 | 1.65 | 2.11 | -0.38 | -0.08 | 0.39 | 2.39 | 2.71 | 2.24 | 0.67 | -0.05 | -0.76 | 1.505 | 0.812 | 72.44 | 13.9 |
| 8.9 | 1.61 | 1.65 | 2.16 | -0.36 | -0.29 | 0.62 | 1.90 | 1.41 | 2.43 | 0.08 | -0.01 | -0.48 | 1.489 | 0.642 | 57.93 | 10.5 |
| 9.0 | 1.30 | 2.12 | 1.89 | -0.23 | -0.04 | 0.91 | 1.83 | 2.30 | 2.41 | -0.04 | -0.36 | 0.09 | 1.513 | 0.721 | 65.75 | 12.2 |
| 9.1 | 1.16 | 1.96 | 1.60 | -0.27 | -0.23 | 0.88 | 1.25 | 2.32 | 2.27 | -0.02 | -0.08 | 0.42 | 1.427 | 0.683 | 62.96 | 10.8 |
| 9.2 | 1.61 | 1.44 | 1.07 | -0.26 | -0.01 | 0.26 | 1.36 | 2.93 | 2.26 | -0.10 | -0.34 | 0.83 | 1.405 | 0.777 | 72.43 | 11.9 |
| 9.3 | 1.77 | 0.55 | 1.10 | 0.11 | 0.17 | -0.38 | 1.66 | 2.12 | 1.84 | -0.07 | -0.21 | 0.52 | 1.290 | 0.725 | 68.31 | 11.5 |
| 9.4 | 1.47 | 1.05 | 1.19 | 0.07 | 0.15 | -0.13 | 1.68 | 1.47 | 1.84 | -0.10 | 0.07 | -0.08 | 1.285 | 0.646 | 61.56 | 8.9 |
| 9.5 | 1.20 | 0.76 | 1.37 | 0.01 | 0.16 | -0.01 | 1.27 | 1.33 | 1.44 | -0.04 | -0.13 | 0.17 | 1.194 | 0.562 | 54.16 | 7.2 |
| 9.6 | 1.85 | 1.22 | 1.06 | -0.10 | -0.01 | -0.13 | 1.10 | 1.35 | 1.51 | -0.18 | -0.07 | 0.13 | 1.281 | 0.514 | 50.02 | 6.7 |
| 9.7 | 2.46 | 0.99 | 1.42 | 0.15 | 0.04 | -0.32 | 1.75 | 0.91 | 1.05 | -0.21 | 0.05 | 0.03 | 1.353 | 0.457 | 44.92 | 6.4 |
| 9.8 | 2.21 | 1.70 | 1.96 | 0.12 | 0.06 | -0.05 | 2.10 | 0.93 | 1.23 | 0.02 | -0.28 | -0.12 | 1.478 | 0.481 | 47.74 | 7.2 |
| 9.9 | 2.15 | 1.61 | 1.71 | 0.10 | 0.03 | -0.29 | 2.39 | 1.33 | 1.69 | 0.24 | -0.03 | 0.15 | 1.482 | 0.608 | 61.05 | 9.3 |
| 10.0 | 1.44 | 2.37 | 1.90 | 0.17 | -0.01 | -0.11 | 2.03 | 1.42 | 1.99 | 0.09 | -0.13 | -0.41 | 1.506 | 0.602 | 61.00 | 9.6 |
| 10.1 | 0.89 | 1.53 | 1.33 | -0.16 | 0.00 | -0.19 | 2.68 | 2.38 | 1.91 | 0.36 | 0.02 | -0.13 | 1.394 | 0.832 | 85.22 | 13.3 |
| 10.2 | 0.79 | 1.47 | 1.45 | -0.12 | -0.04 | 0.10 | 2.01 | 2.55 | 1.85 | 0.09 | 0.08 | -0.35 | 1.361 | 0.784 | 81.10 | 12.3 |
| 10.3 | 0.55 | 1.75 | 1.52 | -0.14 | -0.32 | 0.21 | 1.60 | 2.07 | 2.08 | -0.17 | 0.22 | -0.49 | 1.336 | 0.717 | 74.87 | 11.5 |
| 10.4 | 1.13 | 1.04 | 0.74 | 0.01 | -0.17 | 0.30 | 1.93 | 1.88 | 2.70 | 0.20 | -0.25 | -0.60 | 1.293 | 0.839 | 88.49 | 13.1 |
| 10.5 | 0.32 | 0.10 | -0.06 | -0.10 | 0.19 | 0.11 | 1.65 | 2.23 | 1.92 | 0.09 | -0.10 | -0.13 | 1.013 | 0.953 | 101.45 | 18.2 |
| 10.6 | 0.74 | 0.08 | 0.24 | -0.08 | 0.28 | 0.14 | 1.28 | 1.68 | 1.39 | 0.18 | -0.13 | 0.03 | 0.962 | 0.754 | 80.98 | 13.4 |
| 10.7 | 0.89 | 0.19 | 0.61 | 0.03 | 0.00 | 0.02 | 1.05 | 0.41 | 0.77 | -0.11 | -0.08 | -0.10 | 0.866 | 0.429 | 46.56 | 7.3 |
| 10.8 | 0.83 | 0.69 | 0.82 | -0.01 | 0.11 | 0.11 | 1.08 | 0.37 | 0.74 | 0.10 | 0.06 | -0.16 | 0.962 | 0.379 | 41.54 | 3.9 |
| 10.9 | 1.00 | 0.93 | 0.92 | 0.00 | 0.13 | 0.16 | 0.68 | 0.29 | 0.60 | 0.00 | 0.08 | -0.10 | 1.009 | 0.260 | 28.68 | 1.9 |
| 11.0 | 1.09 | 1.23 | 1.22 | 0.07 | -0.01 | 0.07 | 0.85 | 0.49 | 0.76 | 0.15 | 0.12 | -0.01 | 1.131 | 0.310 | 34.61 | 2.5 |
| 11.1 | 1.23 | 1.38 | 1.29 | -0.06 | 0.05 | 0.10 | 0.56 | 0.41 | 0.72 | 0.05 | 0.20 | 0.05 | 1.166 | 0.242 | 27.19 | 2.0 |
| 11.2 | 1.31 | 1.45 | 1.21 | -0.03 | -0.03 | 0.10 | 0.63 | 0.50 | 0.72 | -0.01 | 0.11 | 0.10 | 1.179 | 0.261 | 29.61 | 2.2 |
| 11.3 | 1.33 | 1.41 | 1.33 | -0.08 | -0.12 | 0.01 | 0.42 | 0.36 | 0.53 | 0.05 | 0.07 | 0.03 | 1.180 | 0.184 | 21.08 | 1.5 |
| 11.4 | 1.69 | 1.73 | 1.61 | -0.02 | -0.07 | 0.08 | 0.54 | 0.36 | 0.48 | -0.02 | -0.02 | 0.03 | 1.308 | 0.176 | 20.34 | 2.4 |
| 11.5 | 1.84 | 1.93 | 1.81 | 0.05 | 0.02 | 0.02 | 0.60 | 0.50 | 0.55 | 0.05 | -0.09 | -0.03 | 1.378 | 0.199 | 23.19 | 3.2 |
| 11.6 | 1.69 | 1.98 | 1.86 | -0.09 | 0.16 | 0.10 | 0.62 | 0.77 | 0.84 | 0.05 | 0.07 | -0.11 | 1.383 | 0.269 | 31.63 | 3.8 |
| 11.7 | 1.77 | 1.95 | 1.59 | -0.12 | -0.07 | 0.17 | 0.73 | 0.86 | 0.85 | 0.08 | 0.06 | 0.08 | 1.363 | 0.298 | 35.29 | 3.9 |
| 11.8 | 2.01 | 1.99 | 1.86 | -0.03 | 0.00 | 0.10 | 0.80 | 0.94 | 0.76 | -0.06 | 0.13 | 0.05 | 1.428 | 0.292 | 34.92 | 4.5 |
| 11.9 | 1.89 | 1.75 | 1.92 | -0.29 | -0.14 | -0.09 | 0.93 | 1.00 | 1.25 | 0.11 | 0.15 | 0.06 | 1.413 | 0.375 | 45.29 | 5.4 |
| 12.0 | 2.03 | 2.37 | 1.86 | -0.11 | -0.06 | -0.01 | 1.03 | 1.01 | 1.05 | 0.01 | -0.06 | 0.04 | 1.486 | 0.347 | 42.20 | 5.7 |
| 12.1 | 2.06 | 1.91 | 1.90 | -0.07 | 0.08 | 0.04 | 0.94 | 1.33 | 1.14 | 0.00 | 0.11 | 0.00 | 1.453 | 0.392 | 48.12 | 5.9 |
| 12.2 | 2.60 | 1.97 | 1.96 | -0.05 | 0.07 | 0.18 | 1.13 | 1.10 | 1.05 | -0.04 | 0.02 | 0.05 | 1.518 | 0.361 | 44.59 | 6.2 |
| 12.3 | 2.05 | 2.05 | 1.90 | -0.21 | 0.00 | -0.11 | 1.64 | 1.30 | 1.12 | -0.06 | 0.09 | -0.01 | 1.485 | 0.456 | 56.81 | 6.9 |
| 12.4 | 1.93 | 1.90 | 2.00 | -0.18 | 0.00 | 0.13 | 1.65 | 1.49 | 1.48 | -0.14 | 0.14 | -0.10 | 1.487 | 0.517 | 64.98 | 7.9 |
| 12.5 | 1.81 | 1.86 | 2.02 | -0.09 | -0.01 | 0.11 | 1.58 | 1.29 | 1.32 | -0.21 | 0.11 | 0.03 | 1.458 | 0.480 | 60.80 | 7.1 |
| 12.6 | 1.92 | 1.98 | 1.94 | -0.11 | -0.10 | 0.06 | 1.36 | 1.37 | 1.49 | -0.19 | 0.20 | -0.07 | 1.474 | 0.477 | 60.86 | 7.2 |
| 12.7 | 1.95 | 1.95 | 1.85 | 0.09 | -0.05 | 0.13 | 1.79 | 1.33 | 1.74 | -0.18 | 0.04 | 0.11 | 1.488 | 0.545 | 70.09 | 8.3 |
| 12.8 | 1.55 | 2.12 | 1.69 | 0.04 | -0.10 | 0.13 | 1.82 | 1.76 | 1.61 | -0.15 | 0.12 | 0.01 | 1.461 | 0.591 | 76.73 | 8.9 |
| 12.9 | 1.59 | 1.88 | 1.75 | 0.07 | -0.17 | 0.03 | 1.96 | 1.57 | 1.64 | -0.01 | 0.16 | 0.09 | 1.447 | 0.595 | 77.79 | 8.9 |
| 13.0 | 1.29 | 1.76 | 1.65 | 0.06 | -0.20 | 0.07 | 1.59 | 1.84 | 1.58 | -0.09 | 0.10 | 0.13 | 1.388 | 0.602 | 79.29 | 8.6 |
| 13.1 | 1.49 | 1.62 | 1.62 | 0.06 | -0.24 | -0.08 | 1.72 | 1.96 | 1.77 | 0.02 | -0.04 | 0.15 | 1.411 | 0.643 | 85.41 | 9.5 |
| 13.2 | 1.48 | 1.50 | 1.39 | 0.01 | -0.12 | -0.03 | 1.79 | 2.00 | 1.67 | -0.08 | -0.09 | -0.01 | 1.377 | 0.661 | 88.48 | 9.5 |
| 13.3 | 1.54 | 1.25 | 1.43 | 0.04 | -0.09 | 0.11 | 1.80 | 2.07 | 1.78 | 0.03 | -0.02 | -0.08 | 1.371 | 0.687 | 92.59 | 10.1 |
| 13.4 | 1.10 | 1.19 | 1.31 | 0.00 | -0.01 | 0.06 | 1.97 | 1.78 | 1.67 | 0.01 | -0.15 | 0.14 | 1.298 | 0.696 | 94.48 | 9.9 |
| 13.5 | 1.13 | 1.26 | 1.34 | 0.02 | 0.01 | 0.00 | 1.84 | 1.69 | 1.64 | -0.03 | -0.03 | 0.06 | 1.299 | 0.664 | 90.81 | 9.3 |
| 13.6 | 1.11 | 1.22 | 1.32 | 0.02 | -0.09 | 0.03 | 1.74 | 1.74 | 1.66 | 0.02 | -0.02 | 0.09 | 1.287 | 0.665 | 91.72 | 9.3 |
| 13.7 | 1.01 | 1.11 | 1.14 | -0.02 | -0.02 | 0.03 | 1.74 | 1.85 | 1.76 | 0.06 | -0.10 | 0.02 | 1.261 | 0.708 | 98.37 | 10.2 |
| 13.8 | 0.94 | 0.96 | 1.09 | -0.06 | -0.06 | 0.01 | 1.64 | 1.65 | 1.56 | -0.03 | -0.06 | 0.12 | 1.204 | 0.672 | 93.94 | 9.3 |
| 13.9 | 0.91 | 0.90 | 1.13 | -0.02 | -0.04 | 0.00 | 1.54 | 1.67 | 1.48 | -0.01 | -0.01 | 0.17 | 1.189 | 0.657 | 92.62 | 9.0 |
| 14.0 | 0.90 | 1.01 | 1.35 | -0.03 | -0.04 | -0.06 | 1.64 | 1.67 | 1.65 | 0.05 | -0.11 | 0.08 | 1.238 | 0.668 | 94.79 | 9.3 |
| 14.5 | 0.61 | 0.67 | 0.91 | -0.08 | 0.05 | -0.02 | 1.33 | 1.35 | 1.54 | -0.01 | -0.05 | 0.02 | 1.076 | 0.653 | 95.91 | 9.2 |
| 15.0 | 0.81 | 0.69 | 0.71 | 0.02 | -0.04 | -0.01 | 1.18 | 1.17 | 1.36 | -0.10 | 0.04 | -0.01 | 1.043 | 0.592 | 89.95 | 7.8 |
| 15.5 | 0.87 | 0.69 | 0.76 | 0.04 | -0.11 | -0.05 | 1.01 | 0.93 | 1.08 | -0.08 | -0.01 | 0.00 | 1.010 | 0.497 | 78.13 | 5.9 |
| 16.0 | 0.86 | 0.87 | 0.83 | -0.01 | -0.01 | -0.01 | 0.84 | 0.77 | 0.96 | -0.04 | -0.06 | -0.02 | 1.016 | 0.421 | 68.27 | 4.2 |
| 16.5 | 0.89 | 0.92 | 0.88 | 0.03 | 0.01 | -0.02 | 0.73 | 0.70 | 0.78 | -0.04 | -0.06 | 0.01 | 1.014 | 0.363 | 60.77 | 3.2 |
| 17.0 | 1.03 | 1.08 | 0.95 | 0.04 | 0.01 | 0.00 | 0.69 | 0.69 | 0.71 | -0.04 | 0.00 | 0.01 | 1.060 | 0.327 | 56.41 | 2.6 |
| 17.5 | 1.11 | 1.12 | 1.04 | 0.05 | -0.01 | 0.04 | 0.80 | 0.83 | 0.74 | -0.08 | -0.02 | 0.02 | 1.104 | 0.359 | 63.59 | 3.1 |
| 18.0 | 1.14 | 1.15 | 1.02 | 0.03 | 0.03 | -0.02 | 0.74 | 0.79 | 0.78 | -0.01 | -0.01 | 0.00 | 1.107 | 0.349 | 63.64 | 2.9 |
| 18.5 | 1.17 | 1.16 | 1.08 | 0.00 | 0.01 | 0.01 | 0.75 | 0.71 | 0.68 | 0.03 | 0.01 | 0.01 | 1.115 | 0.321 | 60.28 | 2.6 |
| 19.0 | 1.16 | 1.18 | 1.11 | 0.00 | -0.03 | 0.00 | 0.82 | 0.74 | 0.76 | -0.02 | 0.01 | 0.01 | 1.126 | 0.344 | 66.32 | 2.9 |
| 19.5 | 1.22 | 1.22 | 1.14 | -0.02 | -0.01 | 0.00 | 0.76 | 0.74 | 0.76 | -0.02 | -0.02 | 0.04 | 1.142 | 0.330 | 65.29 | 2.8 |
| 20.0 | 1.17 | 1.26 | 1.14 | 0.00 | 0.02 | -0.05 | 0.90 | 0.78 | 0.78 | -0.01 | -0.02 | 0.01 | 1.149 | 0.358 | 72.67 | 3.2 |
| 20.5 | 1.17 | 1.28 | 1.16 | 0.05 | 0.06 | -0.01 | 0.84 | 0.88 | 0.75 | 0.00 | 0.01 | 0.00 | 1.153 | 0.356 | 73.95 | 3.2 |
| 21.0 | 1.16 | 1.26 | 1.19 | 0.03 | -0.02 | 0.01 | 0.92 | 0.91 | 0.79 | -0.01 | -0.01 | 0.01 | 1.160 | 0.377 | 80.17 | 3.5 |
| 21.5 | 1.10 | 1.21 | 1.14 | 0.03 | -0.01 | -0.02 | 0.95 | 0.98 | 0.89 | 0.01 | -0.01 | 0.03 | 1.149 | 0.409 | 89.22 | 4.0 |
| 22.0 | 1.09 | 1.13 | 1.11 | 0.05 | 0.01 | -0.05 | 0.92 | 1.04 | 0.94 | -0.01 | 0.03 | 0.01 | 1.136 | 0.424 | 94.63 | 4.2 |
| 22.5 | 1.02 | 1.06 | 1.08 | 0.02 | -0.02 | -0.05 | 0.94 | 1.00 | 0.90 | 0.02 | 0.03 | 0.02 | 1.111 | 0.426 | 97.04 | 4.2 |
| 23.0 | 1.04 | 1.02 | 1.07 | 0.02 | -0.07 | -0.03 | 0.94 | 1.04 | 0.91 | 0.02 | -0.04 | 0.00 | 1.110 | 0.435 | 101.37 | 4.4 |
| 23.5 | 1.07 | 0.93 | 0.96 | 0.00 | 0.01 | 0.00 | 1.00 | 1.03 | 0.98 | 0.03 | -0.03 | -0.02 | 1.094 | 0.458 | 109.04 | 4.8 |
| 24.0 | 0.96 | 0.88 | 0.95 | 0.00 | 0.01 | -0.02 | 1.04 | 0.96 | 0.96 | 0.01 | -0.04 | -0.01 | 1.069 | 0.461 | 112.11 | 4.8 |
| 24.5 | 0.92 | 0.86 | 0.94 | -0.01 | 0.03 | -0.03 | 1.01 | 0.93 | 0.93 | 0.03 | 0.01 | -0.03 | 1.055 | 0.454 | 112.77 | 4.7 |
| 25.0 | 0.85 | 0.90 | 0.92 | -0.03 | 0.01 | -0.01 | 0.95 | 0.93 | 0.92 | 0.03 | -0.01 | -0.01 | 1.043 | 0.448 | 113.40 | 4.6 |

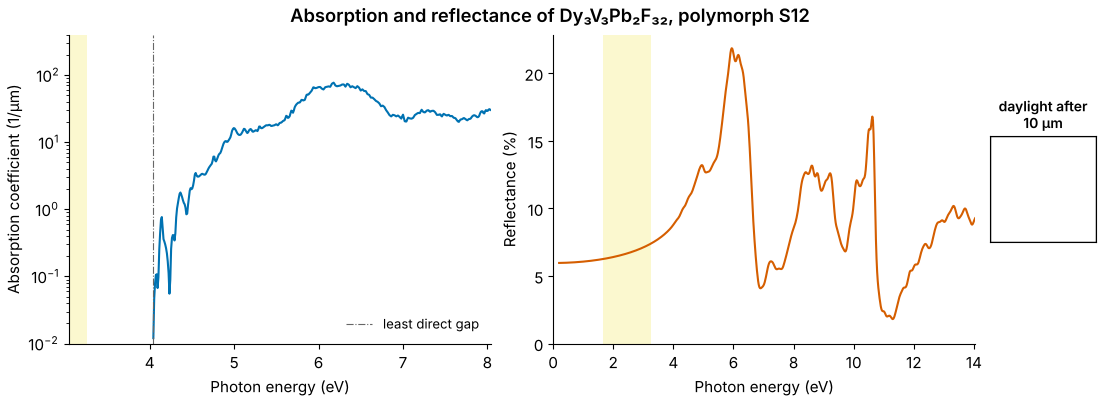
The absorption coefficient of the mean permittivity (left), and the reflectance face on as a mean over polarisations, smoothed by 0.05 eV (middle), moved up by 1.46 eV to HSE06's gap. Yellow marks the visible range. The square is the colour of daylight after 10 µm of the crystal, with no loss to reflection.

Daylight that has passed 10 µm of the crystal has the CIELAB coordinates L* 100, a* 0, b* 0, which is colourless. With no shift it has L* 99, a* -22, b* 61, which is yellow-green. Daylight and the eye are the CIE's standards, D65 and the observer of 1931. Excitons, which are left out, absorb below the gap, and so could colour it.

These are the most prominent peaks of the mean ε₂ between bands below 14 eV, after smoothing by 0.1 eV. The shares are those of the transitions within 0.25 eV of each, by the shells on which they start and end.

| Energy (eV) | ε₂ | Largest shares |
| --- | --- | --- |
| 6.02 | 4.16 | F p → V d 64% and F p → F p 23% |
| 7.28 | 1.11 | F p → V d 50%, F p → F p 24% and F p → Pb s 12% |
| 8.56 | 2.37 | F p → V d 39%, F p → F p 27% and F p → Pb s 16% |
| 10.14 | 2.07 | F p → V d 62% and F p → F p 21% |

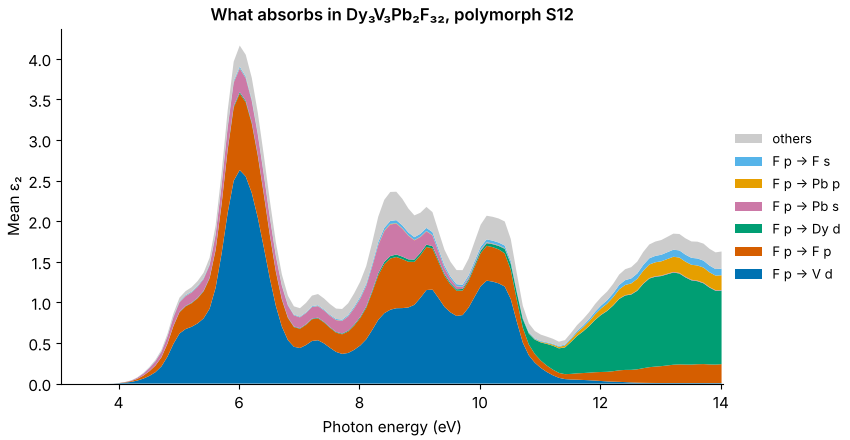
The mean ε₂, moved up by 1.46 eV to HSE06's gap, smoothed by 0.1 eV and split by the shells on which its transitions start and end. The shares are those at the coarser mesh's points, by the states' weights in the atoms' spheres.

#### Energy loss and films

A fast electron loses energy in proportion to −Im(1/ε), which peaks at a plasmon, where ε₁ passes through zero. A peak at which ε₁ stays far from zero comes from transitions between bands, and the main plasmon can lie above the range shown. Local fields, which are left out, move such peaks, and transitions above 30 eV count here only by their static part.

A free-standing film of thickness d passes the share |(1 − r²) e^(iδ) / (1 − r² e^(2iδ))|² of the light, with r = (√ε − 1)/(√ε + 1) and δ = 2π √ε d/λ. The table gives it in %, for the mean permittivity.

| Wavelength (nm) | 50 nm | 200 nm | 1000 nm |
| --- | --- | --- | --- |
| 193 | 4.1 | 0.0 | 0.0 |
| 248 | 37.3 | 2.9 | 0.0 |
| 355 | 73.4 | 100.0 | 99.7 |
| 405 | 76.0 | 82.8 | 75.5 |
| 486 | 80.3 | 78.1 | 100.0 |
| 589 | 84.7 | 94.8 | 84.4 |
| 656 | 87.0 | 99.9 | 97.1 |
| 1064 | 94.2 | 80.8 | 96.8 |
| 1550 | 97.1 | 79.5 | 95.9 |
| 2500 | 98.9 | 87.2 | 83.9 |

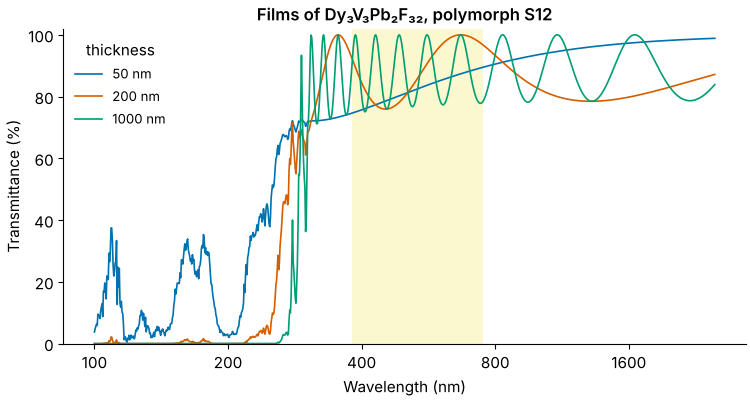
The transmittance of free-standing films of fine grains, with their interference fringes, moved up by 1.46 eV to HSE06's gap. Yellow marks the visible range.

#### Refractive index

Under the gap the principal indices are the roots of the tensor's eigenvalues, and the birefringence is the greatest less the least. The lattice's part, which lowers the index in the infrared, is left out.

| Wavelength (nm) | Least | Middle | Greatest | Mean | Birefringence |
| --- | --- | --- | --- | --- | --- |
| 355 | 1.759 | 1.763 | 1.788 | 1.770 | 0.029 |
| 405 | 1.724 | 1.726 | 1.746 | 1.732 | 0.022 |
| 486 | 1.695 | 1.696 | 1.712 | 1.701 | 0.018 |
| 589 | 1.676 | 1.677 | 1.691 | 1.681 | 0.016 |
| 656 | 1.669 | 1.670 | 1.683 | 1.674 | 0.015 |
| 1064 | 1.651 | 1.653 | 1.665 | 1.656 | 0.014 |
| 1550 | 1.646 | 1.648 | 1.659 | 1.651 | 0.013 |
| 2500 | 1.643 | 1.645 | 1.656 | 1.648 | 0.013 |
| 5000 | 1.642 | 1.644 | 1.654 | 1.647 | 0.013 |

The Abbe number is (n₅₈₉ − 1)/(n₄₈₆ − n₆₅₆) = 0.6814/0.02690 = 25. Infrared phonons and excitons, which are missing, would both lower it.

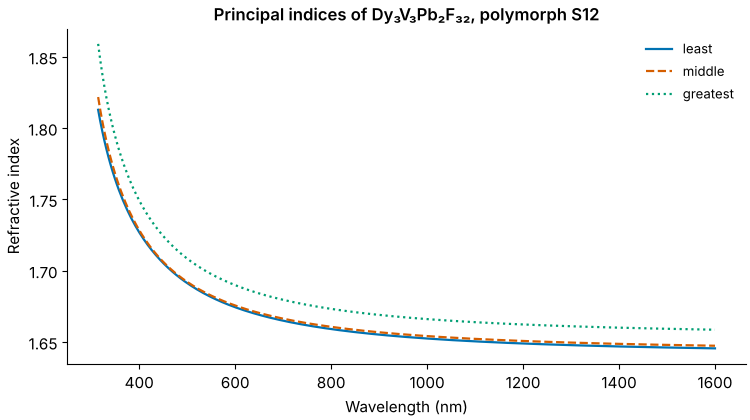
The three principal refractive indices where the crystal doesn't absorb by direct transitions, moved up by 1.46 eV to HSE06's gap. The lattice's part is left out.

Up to 3.03 eV the mean permittivity fits Sellmeier's form n² = 1.8102 + 0.8998 λ²/(λ² − 0.03994), with λ in µm, and misses by 1.0e-04 as a root mean square. From it come the group index, n − λ dn/dλ, and the dispersion of the group velocity, λ³/(2πc²) d²n/dλ². The lattice's part, which turns the dispersion negative in the infrared, is left out.

| Wavelength (nm) | Index | Group index | Dispersion (fs²/mm) |
| --- | --- | --- | --- |
| 486 | 1.701 | 1.830 | 417 |
| 589 | 1.681 | 1.760 | 285 |
| 656 | 1.674 | 1.735 | 238 |
| 1064 | 1.656 | 1.677 | 122 |
| 1550 | 1.651 | 1.660 | 79 |
| 2500 | 1.648 | 1.652 | 47 |

#### Excitons

The gap is indirect, so this is the exciton between the two band edges, and not the one that light makes directly. The band structure's run gave the edges' curvatures along x, y and z, as inverse masses in units of the free electron's: 0.105, 0.058, 0.005 for holes and 0.063, 0.042, 0.000 for electrons. Their means are 0.056 and 0.035, so the reduced mass is μ = 1/(0.056 + 0.035) = 10.989. With the electronic permittivity ε = 2.71, the hydrogen model binds an exciton by 13.606 eV × μ/ε² = 20360 meV, at a radius of 0.529 Å × ε/μ = 0.1 Å. That radius is under 8 Å, the least at which the model is trusted here, so the number only says that the exciton is tightly bound.

#### Error bars

Each value was found again from the coarser mesh's spectrum, and with the gap raised by its own error bar. Its error bar is the root of the sum of the two changes' squares. That covers the sampling of the Brillouin zone alone, and not along a₃, where both meshes have the same count. The last column has each value with r²SCAN+rVV10's own gap, and so shows how much it hangs on the functional. Neither covers excitons, local fields or the lattice's motion.

|  | Finer mesh | Coarser mesh | Gap raised by its error bar | ± | With no shift |
| --- | --- | --- | --- | --- | --- |
| Mean electronic permittivity after the shift | 2.710 | 2.725 | 2.710 | 0.015 | 3.036 |
| Least principal permittivity | 2.694 | 2.707 | 2.694 | 0.013 | 3.014 |
| Greatest principal permittivity | 2.736 | 2.751 | 2.736 | 0.015 | 3.075 |
| Mean index at 589 nm | 1.6814 | 1.6863 | 1.6813 | 0.0050 | 1.8242 |
| Birefringence at 589 nm without local fields | 0.0156 | 0.0162 | 0.0156 | 0.0006 | 0.0317 |
| Abbe number | 25.3 | 25.2 | 25.3 | 0.1 | – |
| Energy at which absorption first reaches 1 per µm (eV) | 4.323 | 4.329 | 4.324 | 0.007 | 2.886 |
| Absorption 0.5 eV above the least direct gap (1/µm) | 3.51 | 2.82 | 3.47 | 0.70 | 2.43 |
| Absorption 1 eV above the least direct gap (1/µm) | 13.29 | 13.23 | 13.32 | 0.07 | 9.24 |
| Reflectance at 589 nm (%) | 6.46 | 6.53 | 6.46 | 0.07 | 8.52 |

The error bar of HSE06's gaps is the 0.0006 eV between its two meshes, and covers the mesh alone.

#### Limits

The shift rests on HSE06. Another hybrid can give another gap, which the error bars don't cover.

The exciton's radius is too small for the hydrogen model, so its binding is only a rough size.

Local fields differ between the axes, so they can change the birefringence by far more than its error bar here. A self-consistent response to a field includes them, and this spectrum doesn't.

HSE06's gap may not have fully settled, since a run with more cycles gives a slightly different one. The error bars don't cover that.



Further known sources of error: the limited number of empty bands; the electrons' incomplete convergence.

## Carrier masses of Dy3V3Pb2F32 (S12)

The bands are VASP's, in r²SCAN, with a Hubbard U where the polymorph has one.

The values are those of state S12, which stands for the polymorph.

### The bands

The cell, in Å, is the one relaxed in r²SCAN+rVV10, with 40 atoms. Tensors below are in its Cartesian frame, directions in square brackets are the nearest short multiples of its vectors, within 8°, and k-points are fractions of its reciprocal vectors.

```
    5.3149     0.0137     0.0120
   -1.0569     6.8317     0.0060
   -0.1728    -0.3354    14.1916
```

The density was found in r²SCAN without spin–orbit coupling, in VASP, with plane waves to 500 eV on a 5×4×2 mesh. rVV10, which serves the forces, is left out.

VASP printed these iterations, with the energy, its change and the residuals:

```
       N       E                     dE             d eps       ncg     rms          rms(c)
DAV:   1    -0.482571574003E+03   -0.48257E+03   -0.65281E+00 14670   0.210E+01    0.581E+00
DAV:   2    -0.482503747528E+03    0.67826E-01   -0.16837E+00 15540   0.191E+01    0.491E+00
DAV:   3    -0.482233253726E+03    0.27049E+00   -0.37352E-01 15980   0.110E+01    0.178E+00
DAV:   4    -0.482214071879E+03    0.19182E-01   -0.80908E-02 16700   0.244E+00    0.863E-01
DAV:   5    -0.482215114542E+03   -0.10427E-02   -0.12629E-02 16350   0.113E+00    0.412E-01
DAV:   6    -0.482214831201E+03    0.28334E-03   -0.40062E-03 16280   0.909E-01    0.220E-01
DAV:   7    -0.482214140473E+03    0.69073E-03   -0.80881E-04 12600   0.461E-01    0.484E-02
DAV:   8    -0.482214115453E+03    0.25020E-04   -0.19064E-04  7690   0.129E-01    0.278E-02
DAV:   9    -0.482214091147E+03    0.24306E-04   -0.58669E-05  6040   0.952E-02    0.991E-03
DAV:  10    -0.482214077637E+03    0.13510E-04   -0.42546E-05  5760   0.754E-02    0.662E-03
DAV:  11    -0.482214076361E+03    0.12756E-05   -0.30334E-05  5720   0.693E-02
   1 F= -.48221408E+03 E0= -.48221408E+03  d E =-.276726E-48
```

Transport needs the bands' slopes within a few kT of each edge, which a uniform mesh smooths over where a valley is narrow. So the levels were found on an 8×6×4 mesh. No band bends sharply enough near an edge to need a finer spacing there. The mesh has 100 distinct k-points. 33 valence and 10 conduction bands come within 1.2 eV of the edges, and BoltzTraP2 fitted each by a Fourier series that reaches 105 Å in real space. The density, the levels and the fit took 1659 s on 60 CPUs (AMD EPYC).

These are the levels in eV that VASP returned at those k-points, beginning with the nearest to either edge. V1 is the highest valence level and C1 the lowest conduction level.

| k | V3 | V2 | V1 | C1 | C2 | C3 |
| --- | --- | --- | --- | --- | --- | --- |
| (0, 0, 0) | −1.8856 | −1.7756 | −1.7606 | 0.8167 | 0.9039 | 1.0840 |
| (0, 0, 0.25) | −1.8849 | −1.7755 | −1.7616 | 0.8167 | 0.9039 | 1.0843 |
| (0, 0, 0.5) | −1.8843 | −1.7753 | −1.7624 | 0.8168 | 0.9040 | 1.0846 |
| (0.25, −0.167, −0.25) | −1.8979 | −1.8112 | −1.7531 | 0.8343 | 0.9034 | 1.0952 |
| (0.25, −0.167, 0) | −1.8969 | −1.8123 | −1.7532 | 0.8344 | 0.9035 | 1.0954 |
| (0.25, −0.167, 0.25) | −1.8966 | −1.8117 | −1.7532 | 0.8344 | 0.9036 | 1.0959 |
| (0.25, −0.167, 0.5) | −1.8977 | −1.8107 | −1.7532 | 0.8343 | 0.9035 | 1.0957 |
| (0, 0.167, 0) | −1.8879 | −1.7941 | −1.7630 | 0.8203 | 0.8957 | 1.0847 |
| (0, 0.167, 0.25) | −1.8871 | −1.7939 | −1.7639 | 0.8203 | 0.8957 | 1.0850 |
| (0, 0.167, −0.25) | −1.8865 | −1.7940 | −1.7638 | 0.8203 | 0.8958 | 1.0849 |
| (0, 0.167, 0.5) | −1.8858 | −1.7938 | −1.7646 | 0.8204 | 0.8957 | 1.0852 |
| (0.375, −0.167, 0) | −1.9158 | −1.8395 | −1.7549 | 0.8378 | 0.9053 | 1.1074 |
| (0.375, −0.167, −0.25) | −1.9164 | −1.8382 | −1.7552 | 0.8378 | 0.9052 | 1.1072 |
| (0.375, −0.167, 0.25) | −1.9157 | −1.8391 | −1.7553 | 0.8378 | 0.9054 | 1.1076 |
| (0.125, 0, 0) | −1.8899 | −1.7918 | −1.7628 | 0.8210 | 0.9041 | 1.0871 |
| (0.125, 0, 0.25) | −1.8887 | −1.7914 | −1.7620 | 0.8210 | 0.9041 | 1.0876 |
| (0.125, 0, 0.5) | −1.8893 | −1.7915 | −1.7631 | 0.8210 | 0.9042 | 1.0874 |
| (0.125, 0, −0.25) | −1.8905 | −1.7919 | −1.7639 | 0.8210 | 0.9041 | 1.0870 |
| (0.375, −0.167, 0.5) | −1.9163 | −1.8380 | −1.7556 | 0.8378 | 0.9052 | 1.1073 |
| (0.125, 0.167, 0) | −1.9217 | −1.8118 | −1.7684 | 0.8221 | 0.8961 | 1.0893 |
| (0.125, 0.167, −0.25) | −1.9205 | −1.8119 | −1.7694 | 0.8221 | 0.8960 | 1.0893 |
| (0.125, 0.167, 0.25) | −1.9198 | −1.8119 | −1.7682 | 0.8222 | 0.8960 | 1.0897 |
| (0.125, 0.167, 0.5) | −1.9187 | −1.8118 | −1.7693 | 0.8222 | 0.8960 | 1.0896 |
| (0.25, 0, 0.5) | −1.9196 | −1.8198 | −1.7605 | 0.8291 | 0.9051 | 1.0967 |
| (0.25, 0, 0.25) | −1.9192 | −1.8202 | −1.7606 | 0.8291 | 0.9051 | 1.0970 |
| (0.125, −0.167, 0) | −1.8765 | −1.7905 | −1.7638 | 0.8262 | 0.8995 | 1.0863 |
| (0.125, −0.167, 0.25) | −1.8751 | −1.7900 | −1.7632 | 0.8263 | 0.8996 | 1.0868 |
| (0.125, −0.167, 0.5) | −1.8755 | −1.7895 | −1.7638 | 0.8263 | 0.8996 | 1.0869 |
| (0.125, −0.167, −0.25) | −1.8768 | −1.7897 | −1.7644 | 0.8263 | 0.8994 | 1.0863 |
| (0.25, 0, 0) | −1.9197 | −1.8206 | −1.7610 | 0.8290 | 0.9051 | 1.0967 |
| (0.25, 0, −0.25) | −1.9200 | −1.8204 | −1.7610 | 0.8291 | 0.9050 | 1.0964 |
| (0.375, −0.333, 0) | −1.9122 | −1.8307 | −1.7619 | 0.8401 | 0.9020 | 1.1091 |
| (0.375, −0.333, 0.25) | −1.9128 | −1.8306 | −1.7619 | 0.8402 | 0.9022 | 1.1094 |
| (0, 0.333, 0) | −1.9061 | −1.8108 | −1.7646 | 0.8276 | 0.8822 | 1.0867 |
| (0, 0.333, −0.25) | −1.9045 | −1.8117 | −1.7648 | 0.8276 | 0.8821 | 1.0869 |
| (0, 0.333, 0.25) | −1.9057 | −1.8110 | −1.7649 | 0.8277 | 0.8823 | 1.0871 |
| (0, 0.333, 0.5) | −1.9040 | −1.8119 | −1.7652 | 0.8277 | 0.8822 | 1.0873 |
| (0.375, −0.333, 0.5) | −1.9141 | −1.8295 | −1.7622 | 0.8401 | 0.9021 | 1.1091 |
| (0.375, −0.333, −0.25) | −1.9135 | −1.8297 | −1.7623 | 0.8401 | 0.9020 | 1.1088 |
| (0.125, 0.333, 0) | −1.9306 | −1.8187 | −1.7691 | 0.8283 | 0.8854 | 1.0908 |
| (0.25, 0.167, 0.25) | −1.9358 | −1.8313 | −1.7754 | 0.8283 | 0.8994 | 1.0993 |
| (0.25, 0.167, −0.25) | −1.9360 | −1.8311 | −1.7761 | 0.8283 | 0.8994 | 1.0988 |
| (0.125, 0.333, 0.25) | −1.9304 | −1.8192 | −1.7694 | 0.8284 | 0.8854 | 1.0913 |
| (0.125, 0.333, 0.5) | −1.9307 | −1.8197 | −1.7699 | 0.8284 | 0.8853 | 1.0913 |
| (0.125, 0.333, −0.25) | −1.9309 | −1.8192 | −1.7696 | 0.8284 | 0.8853 | 1.0909 |
| (0.25, 0.167, 0) | −1.9363 | −1.8311 | −1.7757 | 0.8284 | 0.8996 | 1.0991 |
| (0.25, 0.167, 0.5) | −1.9353 | −1.8312 | −1.7759 | 0.8284 | 0.8993 | 1.0990 |
| (0.375, 0, 0) | −1.9271 | −1.8482 | −1.7633 | 0.8340 | 0.9060 | 1.1078 |
| (0.375, 0, −0.25) | −1.9272 | −1.8475 | −1.7634 | 0.8340 | 0.9060 | 1.1076 |
| (0, 0.5, 0) | −1.9224 | −1.8131 | −1.7636 | 0.8313 | 0.8762 | 1.0879 |
| (0.375, 0, 0.25) | −1.9271 | −1.8476 | −1.7636 | 0.8340 | 0.9060 | 1.1079 |
| (0.375, 0, 0.5) | −1.9272 | −1.8470 | −1.7636 | 0.8340 | 0.9060 | 1.1076 |
| (0, 0.5, 0.25) | −1.9225 | −1.8142 | −1.7638 | 0.8313 | 0.8762 | 1.0882 |
| (0, 0.5, 0.5) | −1.9226 | −1.8153 | −1.7639 | 0.8313 | 0.8762 | 1.0885 |
| (0.25, −0.333, 0.5) | −1.8890 | −1.8087 | −1.7665 | 0.8381 | 0.8965 | 1.0976 |
| (0.25, −0.333, −0.25) | −1.8888 | −1.8084 | −1.7665 | 0.8381 | 0.8965 | 1.0971 |
| (0.25, −0.333, 0) | −1.8878 | −1.8101 | −1.7666 | 0.8380 | 0.8963 | 1.0971 |
| (0.25, −0.333, 0.25) | −1.8879 | −1.8101 | −1.7668 | 0.8381 | 0.8965 | 1.0977 |
| (0.125, −0.333, 0) | −1.8774 | −1.8044 | −1.7709 | 0.8325 | 0.8874 | 1.0885 |
| (0.125, −0.333, 0.25) | −1.8771 | −1.8050 | −1.7709 | 0.8325 | 0.8875 | 1.0890 |
| (0.25, 0.333, 0.25) | −1.9202 | −1.8289 | −1.7822 | 0.8325 | 0.8930 | 1.1008 |
| (0.25, 0.333, 0.5) | −1.9207 | −1.8291 | −1.7826 | 0.8325 | 0.8930 | 1.1006 |
| (0.25, 0.333, −0.25) | −1.9197 | −1.8289 | −1.7824 | 0.8325 | 0.8930 | 1.1003 |
| (0.125, −0.333, 0.5) | −1.8776 | −1.8044 | −1.7706 | 0.8326 | 0.8875 | 1.0892 |
| (0.125, −0.333, −0.25) | −1.8779 | −1.8039 | −1.7706 | 0.8326 | 0.8875 | 1.0887 |
| (0.25, 0.333, 0) | −1.9191 | −1.8287 | −1.7820 | 0.8326 | 0.8931 | 1.1005 |
| (0.5, 0, 0) | −1.9252 | −1.8569 | −1.7678 | 0.8352 | 0.9064 | 1.1128 |
| (0.5, 0, 0.25) | −1.9253 | −1.8562 | −1.7678 | 0.8353 | 0.9064 | 1.1127 |
| (0.125, 0.5, 0) | −1.9007 | −1.8150 | −1.7697 | 0.8334 | 0.8813 | 1.0908 |
| (0.125, 0.5, 0.25) | −1.9013 | −1.8159 | −1.7702 | 0.8334 | 0.8813 | 1.0912 |
| (0.125, 0.5, 0.5) | −1.9020 | −1.8164 | −1.7702 | 0.8334 | 0.8814 | 1.0914 |
| (0.125, 0.5, −0.25) | −1.9017 | −1.8156 | −1.7695 | 0.8334 | 0.8814 | 1.0909 |
| (0.375, 0.167, 0) | −1.9213 | −1.8480 | −1.7808 | 0.8335 | 0.9029 | 1.1096 |
| (0.375, 0.167, 0.25) | −1.9221 | −1.8475 | −1.7807 | 0.8335 | 0.9029 | 1.1096 |
| (0.375, 0.167, 0.5) | −1.9229 | −1.8474 | −1.7808 | 0.8335 | 0.9028 | 1.1094 |
| (0.375, 0.167, −0.25) | −1.9221 | −1.8477 | −1.7808 | 0.8335 | 0.9028 | 1.1093 |
| (0.5, 0, 0.5) | −1.9253 | −1.8555 | −1.7681 | 0.8352 | 0.9064 | 1.1125 |
| (0.375, 0.333, 0.5) | −1.9093 | −1.8357 | −1.7911 | 0.8362 | 0.8995 | 1.1111 |
| (0.375, 0.333, 0) | −1.9064 | −1.8362 | −1.7912 | 0.8363 | 0.8996 | 1.1112 |
| (0.375, 0.333, 0.25) | −1.9082 | −1.8357 | −1.7909 | 0.8363 | 0.8996 | 1.1113 |
| (0.375, 0.333, −0.25) | −1.9075 | −1.8359 | −1.7912 | 0.8363 | 0.8997 | 1.1110 |
| (0.5, 0.167, 0) | −1.9168 | −1.8512 | −1.7717 | 0.8367 | 0.9050 | 1.1135 |
| (0.5, 0.167, 0.5) | −1.9178 | −1.8501 | −1.7721 | 0.8367 | 0.9049 | 1.1134 |
| (0.5, 0.167, −0.25) | −1.9172 | −1.8509 | −1.7717 | 0.8367 | 0.9048 | 1.1135 |
| (0.5, 0.167, 0.25) | −1.9175 | −1.8503 | −1.7721 | 0.8368 | 0.9049 | 1.1135 |
| (0.25, 0.5, 0) | −1.8914 | −1.8173 | −1.7814 | 0.8369 | 0.8918 | 1.0997 |
| (0.25, 0.5, 0.5) | −1.8936 | −1.8171 | −1.7820 | 0.8369 | 0.8918 | 1.1000 |
| (0.25, 0.5, −0.25) | −1.8926 | −1.8169 | −1.7815 | 0.8369 | 0.8918 | 1.0997 |
| (0.25, 0.5, 0.25) | −1.8926 | −1.8176 | −1.7819 | 0.8370 | 0.8917 | 1.1001 |
| (0.375, 0.5, 0) | −1.9034 | −1.8301 | −1.7802 | 0.8389 | 0.8995 | 1.1110 |
| (0.375, 0.5, 0.5) | −1.9062 | −1.8296 | −1.7799 | 0.8389 | 0.8995 | 1.1109 |
| (0.375, 0.5, −0.25) | −1.9048 | −1.8296 | −1.7801 | 0.8389 | 0.8995 | 1.1108 |
| (0.5, 0.333, 0.25) | −1.9134 | −1.8408 | −1.7764 | 0.8389 | 0.9027 | 1.1152 |
| (0.5, 0.333, 0.5) | −1.9141 | −1.8408 | −1.7761 | 0.8389 | 0.9026 | 1.1151 |
| (0.375, 0.5, 0.25) | −1.9049 | −1.8300 | −1.7798 | 0.8390 | 0.8995 | 1.1112 |
| (0.5, 0.333, 0) | −1.9122 | −1.8416 | −1.7762 | 0.8390 | 0.9028 | 1.1153 |
| (0.5, 0.333, −0.25) | −1.9131 | −1.8416 | −1.7759 | 0.8390 | 0.9027 | 1.1152 |
| (0.5, 0.5, 0) | −1.9169 | −1.8409 | −1.7756 | 0.8394 | 0.9021 | 1.1162 |
| (0.5, 0.5, 0.25) | −1.9185 | −1.8405 | −1.7752 | 0.8395 | 0.9020 | 1.1161 |
| (0.5, 0.5, 0.5) | −1.9202 | −1.8401 | −1.7748 | 0.8395 | 0.9020 | 1.1160 |

BoltzTraP2 returned −1.7512 eV for the valence band's top and 0.8167 eV for the conduction band's bottom. Their difference is a gap of 2.568 eV, against 2.582 eV in the run that relaxed the cell, which had rVV10 and other settings. The gap is left as it is, with no hybrid's correction.

A series can swing between its points, so 40 further k-points beside the edges were calculated and kept out of the fit:

| k | V1 calculated | V1 fitted | C1 calculated | C1 fitted |
| --- | --- | --- | --- | --- |
| (0.009, −0.005, 0.011) | −1.7607 | −1.7606 | 0.8167 | 0.8167 |
| (0.006, 0.026, −0.028) | −1.7608 | −1.7608 | 0.8168 | 0.8168 |
| (−0.024, 0.016, 0.071) | −1.7611 | −1.7610 | 0.8169 | 0.8170 |
| (−0.044, 0.068, −0.057) | −1.7615 | −1.7614 | 0.8183 | 0.8183 |
| (0.009, −0.005, 0.261) | −1.7615 | −1.7616 | 0.8168 | 0.8167 |
| (0.006, 0.026, 0.222) | −1.7614 | −1.7615 | 0.8168 | 0.8168 |
| (−0.024, 0.016, 0.321) | −1.7622 | −1.7623 | 0.8170 | 0.8170 |
| (−0.044, 0.068, 0.193) | −1.7625 | −1.7624 | 0.8183 | 0.8183 |
| (0.009, −0.005, −0.489) | −1.7624 | −1.7624 | 0.8168 | 0.8168 |
| (0.006, 0.026, 0.472) | −1.7623 | −1.7625 | 0.8168 | 0.8169 |
| (−0.024, 0.016, −0.429) | −1.7623 | −1.7623 | 0.8170 | 0.8170 |
| (−0.044, 0.068, 0.443) | −1.7632 | −1.7630 | 0.8183 | 0.8184 |
| (0.009, 0.162, 0.011) | −1.7629 | −1.7629 | 0.8200 | 0.8200 |
| (0.006, 0.193, −0.028) | −1.7635 | −1.7636 | 0.8213 | 0.8213 |
| (−0.024, 0.183, 0.071) | −1.7639 | −1.7638 | 0.8216 | 0.8216 |
| (−0.044, 0.235, −0.057) | −1.7652 | −1.7654 | 0.8248 | 0.8247 |
| (0.009, 0.162, 0.261) | −1.7638 | −1.7639 | 0.8200 | 0.8200 |
| (0.006, 0.193, 0.222) | −1.7641 | −1.7642 | 0.8213 | 0.8213 |
| (−0.024, 0.183, 0.321) | −1.7648 | −1.7648 | 0.8216 | 0.8216 |
| (−0.044, 0.235, 0.193) | −1.7659 | −1.7659 | 0.8248 | 0.8247 |
| (0.259, −0.171, 0.011) | −1.7528 | −1.7527 | 0.8350 | 0.8350 |
| (0.256, −0.141, −0.028) | −1.7527 | −1.7526 | 0.8338 | 0.8338 |
| (0.226, −0.15, 0.071) | −1.7545 | −1.7548 | 0.8325 | 0.8325 |
| (0.206, −0.099, −0.057) | −1.7564 | −1.7569 | 0.8293 | 0.8293 |
| (0.259, −0.171, 0.261) | −1.7528 | −1.7528 | 0.8350 | 0.8350 |
| (0.256, −0.141, 0.222) | −1.7526 | −1.7526 | 0.8339 | 0.8338 |
| (0.226, −0.15, 0.321) | −1.7543 | −1.7547 | 0.8325 | 0.8325 |
| (0.206, −0.099, 0.193) | −1.7559 | −1.7564 | 0.8293 | 0.8293 |
| (0.259, −0.171, −0.489) | −1.7528 | −1.7527 | 0.8349 | 0.8349 |
| (0.256, −0.141, 0.472) | −1.7525 | −1.7526 | 0.8338 | 0.8338 |
| (0.226, −0.15, −0.429) | −1.7545 | −1.7548 | 0.8325 | 0.8324 |
| (0.206, −0.099, 0.443) | −1.7560 | −1.7564 | 0.8292 | 0.8292 |
| (0.259, −0.171, −0.239) | −1.7527 | −1.7526 | 0.8349 | 0.8349 |
| (0.256, −0.141, −0.278) | −1.7526 | −1.7525 | 0.8337 | 0.8337 |
| (0.226, −0.15, −0.179) | −1.7548 | −1.7549 | 0.8324 | 0.8324 |
| (0.206, −0.099, −0.307) | −1.7564 | −1.7570 | 0.8293 | 0.8292 |
| (0.384, −0.171, 0.011) | −1.7557 | −1.7558 | 0.8380 | 0.8379 |
| (0.381, −0.141, −0.028) | −1.7557 | −1.7559 | 0.8373 | 0.8372 |
| (0.351, −0.15, 0.071) | −1.7533 | −1.7532 | 0.8372 | 0.8372 |
| (0.331, −0.099, −0.057) | −1.7538 | −1.7537 | 0.8353 | 0.8353 |

Over all the bands, weighted by how near each level is to its edge, the root mean square miss is 0.6 meV. The series overshoots the calculated edges by 2 meV at most.

### Valleys and band edges

A valley is a minimum of a band's distance from the gap. Minima with a barrier of under 15 meV between them count as one valley, which is placed at a point of symmetry if it holds one, and its depth is that of its lowest point. These lie within 0.3 eV of their edge. Copies are those that symmetry makes, less any that are joined in that way, and more copies or bands hold more carriers at the same energy.

| Carriers | k | Depth (eV) | Copies | Bands |
| --- | --- | --- | --- | --- |
| holes | (0, 0, 0) | 0.000 | 1 | 1 |
| holes | (0, 0, 0.5) | 0.024 | 1 | 1 |
| holes | (0, 0, 0.5) | 0.122 | 1 | 1 |
| holes | (0, 0.5, 0.5) | 0.198 | 1 | 1 |
| holes | (0, 0, 0) | 0.215 | 1 | 1 |
| electrons | (0, 0, 0) | 0.000 | 1 | 1 |
| electrons | (0, 0.5, 0) | 0.060 | 1 | 1 |
| electrons | (0, 0, 0) | 0.267 | 1 | 1 |

The highest valence band is 0.04 eV wide among the calculated points, and the lowest conduction band 0.02 eV.

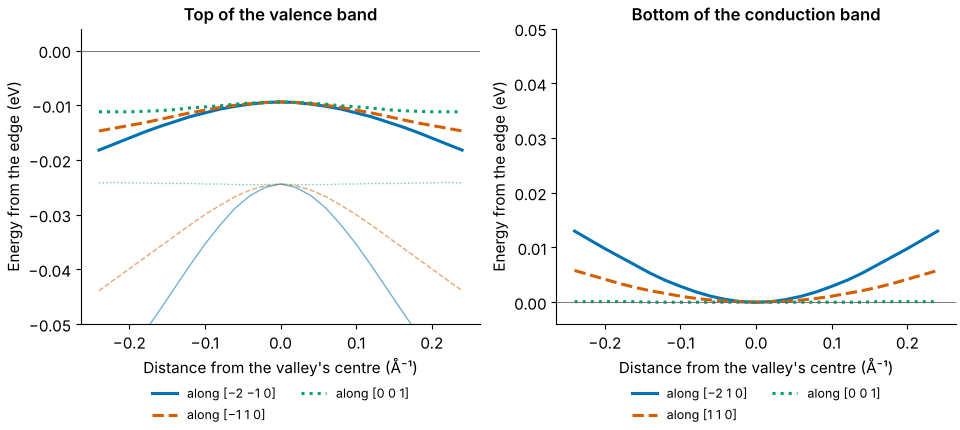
The interpolated bands of Dy3V3Pb2F32 (S12) near each edge, in r²SCAN, along the three principal axes of that side's conductivity. Thick lines are the band at the edge, and thin ones any of the next three that come into view. The two panels have their own scales.

The band at the holes' edge, in eV from that edge, through k = (0, 0, 0):

| Distance (Å⁻¹) | Along [−2 −1 0] | Along [−1 1 0] | Along [0 0 1] |
| --- | --- | --- | --- |
| −0.24 | −0.0182 | −0.0147 | −0.0112 |
| −0.22 | −0.0171 | −0.0142 | −0.0112 |
| −0.20 | −0.0160 | −0.0137 | −0.0112 |
| −0.18 | −0.0149 | −0.0132 | −0.0111 |
| −0.16 | −0.0139 | −0.0126 | −0.0110 |
| −0.14 | −0.0130 | −0.0120 | −0.0108 |
| −0.12 | −0.0121 | −0.0114 | −0.0105 |
| −0.10 | −0.0114 | −0.0109 | −0.0103 |
| −0.08 | −0.0107 | −0.0104 | −0.0101 |
| −0.06 | −0.0102 | −0.0100 | −0.0098 |
| −0.04 | −0.0098 | −0.0097 | −0.0096 |
| −0.02 | −0.0095 | −0.0095 | −0.0095 |
| 0.00 | −0.0094 | −0.0094 | −0.0094 |
| 0.02 | −0.0095 | −0.0095 | −0.0095 |
| 0.04 | −0.0098 | −0.0097 | −0.0096 |
| 0.06 | −0.0102 | −0.0100 | −0.0098 |
| 0.08 | −0.0107 | −0.0104 | −0.0101 |
| 0.10 | −0.0114 | −0.0109 | −0.0103 |
| 0.12 | −0.0121 | −0.0114 | −0.0105 |
| 0.14 | −0.0130 | −0.0120 | −0.0108 |
| 0.16 | −0.0139 | −0.0126 | −0.0110 |
| 0.18 | −0.0149 | −0.0132 | −0.0111 |
| 0.20 | −0.0160 | −0.0137 | −0.0112 |
| 0.22 | −0.0171 | −0.0142 | −0.0112 |
| 0.24 | −0.0182 | −0.0147 | −0.0112 |

Its rise is its mean move away from the gap at ±0.04 Å⁻¹, and a parabola has m/mₑ = 3.81 eV Å² × k² over that rise. These masses are the fitted series' at this one point, and the next section's average over all the warm carriers. A rise that is smaller than the fit's miss of 0.6 meV gives only a rough one.

| Along | Rise (meV) | Mass (mₑ) |
| --- | --- | --- |
| [−2 −1 0] | 0.40 | 15 |
| [−1 1 0] | 0.30 | 20 |
| [0 0 1] | 0.20 | flat |

The band at the electrons' edge, in eV from that edge, through k = (0, 0, 0):

| Distance (Å⁻¹) | Along [−2 1 0] | Along [1 1 0] | Along [0 0 1] |
| --- | --- | --- | --- |
| −0.24 | 0.0130 | 0.0058 | 0.0001 |
| −0.22 | 0.0114 | 0.0050 | 0.0001 |
| −0.20 | 0.0098 | 0.0042 | 0.0001 |
| −0.18 | 0.0083 | 0.0034 | 0.0001 |
| −0.16 | 0.0068 | 0.0027 | 0.0001 |
| −0.14 | 0.0053 | 0.0021 | 0.0000 |
| −0.12 | 0.0040 | 0.0016 | 0.0000 |
| −0.10 | 0.0029 | 0.0011 | 0.0000 |
| −0.08 | 0.0019 | 0.0007 | 0.0000 |
| −0.06 | 0.0011 | 0.0004 | 0.0000 |
| −0.04 | 0.0005 | 0.0002 | 0.0000 |
| −0.02 | 0.0001 | 0.0001 | 0.0000 |
| 0.00 | 0.0000 | 0.0000 | 0.0000 |
| 0.02 | 0.0001 | 0.0001 | 0.0000 |
| 0.04 | 0.0005 | 0.0002 | 0.0000 |
| 0.06 | 0.0011 | 0.0004 | 0.0000 |
| 0.08 | 0.0019 | 0.0007 | 0.0000 |
| 0.10 | 0.0029 | 0.0011 | 0.0000 |
| 0.12 | 0.0040 | 0.0016 | 0.0000 |
| 0.14 | 0.0053 | 0.0021 | 0.0000 |
| 0.16 | 0.0068 | 0.0027 | 0.0001 |
| 0.18 | 0.0083 | 0.0034 | 0.0001 |
| 0.20 | 0.0098 | 0.0042 | 0.0001 |
| 0.22 | 0.0114 | 0.0050 | 0.0001 |
| 0.24 | 0.0130 | 0.0058 | 0.0001 |

Its rises and masses are found in the same way. A rise that is smaller than the fit's miss gives only a rough mass.

| Along | Rise (meV) | Mass (mₑ) |
| --- | --- | --- |
| [−2 1 0] | 0.50 | 12 |
| [1 1 0] | 0.20 | flat |
| [0 0 1] | 0.00 | flat |

### Effective masses

The mass that counts for conduction averages over every valley and band that the carriers occupy. With one time τ between collisions, σ = ne²τ/m, so the calculated σ/τ and n give the tensor 1/m without any knowledge of τ.

For holes at 300 K, BoltzTraP2 returned these densities and conductivities, with σ/τ in 10¹⁶ S/(m s):

| Fermi level into the band (eV) | Holes per cm³ | xx | xy | xz | yy | yz | zz |
| --- | --- | --- | --- | --- | --- | --- | --- |
| −0.310 | 1.46×10¹⁶ | 0.0009 | 0.0002 | 0.0000 | 0.0008 | 0.0000 | 0.0000 |
| −0.290 | 3.17×10¹⁶ | 0.0019 | 0.0003 | 0.0000 | 0.0018 | 0.0000 | 0.0000 |
| −0.270 | 6.88×10¹⁶ | 0.0040 | 0.0007 | 0.0000 | 0.0039 | 0.0000 | 0.0000 |
| −0.250 | 1.49×10¹⁷ | 0.0088 | 0.0015 | 0.0000 | 0.0084 | 0.0000 | 0.0000 |
| −0.230 | 3.23×10¹⁷ | 0.0190 | 0.0034 | 0.0000 | 0.0183 | 0.0000 | 0.0001 |
| −0.210 | 7.01×10¹⁷ | 0.0411 | 0.0073 | 0.0000 | 0.0396 | 0.0001 | 0.0002 |
| −0.190 | 1.52×10¹⁸ | 0.0891 | 0.0157 | 0.0001 | 0.0858 | 0.0002 | 0.0004 |
| −0.170 | 3.29×10¹⁸ | 0.1931 | 0.0341 | 0.0001 | 0.1858 | 0.0005 | 0.0009 |
| −0.150 | 7.13×10¹⁸ | 0.4180 | 0.0739 | 0.0003 | 0.4021 | 0.0010 | 0.0020 |
| −0.130 | 1.54×10¹⁹ | 0.9037 | 0.1599 | 0.0006 | 0.8689 | 0.0022 | 0.0044 |
| −0.110 | 3.33×10¹⁹ | 1.9475 | 0.3452 | 0.0014 | 1.8706 | 0.0048 | 0.0094 |
| −0.090 | 7.16×10¹⁹ | 4.1691 | 0.7423 | 0.0031 | 3.9955 | 0.0102 | 0.0200 |

Between those rows, the 1.0×10¹⁷ holes per cm³ of a net doping of 10¹⁷ have this σ/τ, in the same unit:

```
    0.005870     0.001037     0.000004
    0.001037     0.005649     0.000014
    0.000004     0.000014     0.000028
```

Dividing by ne²/mₑ = 0.2818, also in that unit, gives 1/m in 1/mₑ:

```
    0.02083     0.00368     0.00001
    0.00368     0.02005     0.00005
    0.00001     0.00005     0.00010
```

Its principal masses are over 30 along [2 1 0], over 30 along [−1 1 0] and over 30 along [0 0 1]. The conductivity mass of grains side by side is their harmonic mean, 73.2 mₑ, which says only that the band is flat and its carriers are localised. The Fermi level lies 0.260 eV from the edge, inside the gap, where one parabolic band of free electrons would hold 1.06×10¹⁵ per cm³. The density-of-states mass is therefore (1.00×10¹⁷/1.06×10¹⁵)^(2/3) = 20.7 mₑ.

With four different tenths of the k-points left out of the fit, though never the two at the edges, the conductivity mass is 73.47, 73.66, 73.85 and 73.43. Its largest change, 0.65 mₑ, is taken as the error from the sampling.

For electrons at 300 K, BoltzTraP2 returned these densities and conductivities, with σ/τ in 10¹⁶ S/(m s):

| Fermi level into the band (eV) | Electrons per cm³ | xx | xy | xz | yy | yz | zz |
| --- | --- | --- | --- | --- | --- | --- | --- |
| −0.318 | 1.09×10¹⁶ | 0.0002 | 0.0000 | 0.0000 | 0.0001 | 0.0000 | 0.0000 |
| −0.298 | 2.37×10¹⁶ | 0.0004 | −0.0001 | 0.0000 | 0.0003 | 0.0000 | 0.0000 |
| −0.278 | 5.13×10¹⁶ | 0.0008 | −0.0002 | 0.0000 | 0.0006 | 0.0000 | 0.0000 |
| −0.258 | 1.11×10¹⁷ | 0.0017 | −0.0005 | 0.0000 | 0.0013 | 0.0000 | 0.0000 |
| −0.238 | 2.41×10¹⁷ | 0.0036 | −0.0010 | 0.0000 | 0.0028 | 0.0000 | 0.0000 |
| −0.218 | 5.23×10¹⁷ | 0.0078 | −0.0021 | 0.0000 | 0.0061 | 0.0000 | 0.0000 |
| −0.198 | 1.13×10¹⁸ | 0.0170 | −0.0046 | 0.0000 | 0.0133 | 0.0000 | 0.0000 |
| −0.178 | 2.45×10¹⁸ | 0.0368 | −0.0100 | 0.0001 | 0.0288 | 0.0000 | 0.0000 |
| −0.158 | 5.32×10¹⁸ | 0.0796 | −0.0217 | 0.0002 | 0.0623 | 0.0000 | 0.0000 |
| −0.138 | 1.15×10¹⁹ | 0.1720 | −0.0469 | 0.0003 | 0.1347 | 0.0001 | 0.0000 |
| −0.118 | 2.49×10¹⁹ | 0.3702 | −0.1008 | 0.0007 | 0.2903 | 0.0001 | 0.0001 |
| −0.098 | 5.35×10¹⁹ | 0.7909 | −0.2150 | 0.0015 | 0.6209 | 0.0003 | 0.0002 |

Between those rows, the 1.0×10¹⁷ electrons per cm³ of a net doping of 10¹⁷ have this σ/τ, in the same unit:

```
    0.001499    -0.000409     0.000003
   -0.000409     0.001174     0.000001
    0.000003     0.000001     0.000000
```

Dividing by ne²/mₑ = 0.2818, also in that unit, gives 1/m in 1/mₑ:

```
    0.00532    -0.00145     0.00001
   -0.00145     0.00417     0.00000
    0.00001     0.00000     0.00000
```

Its principal masses are over 30 along [2 −1 0], over 30 along [1 1 0] and over 30 along [0 0 1]. The conductivity mass of grains side by side is their harmonic mean, 316 mₑ, which says only that the band is flat and its carriers are localised. The Fermi level lies 0.261 eV from the edge, inside the gap, where one parabolic band of free electrons would hold 1.05×10¹⁵ per cm³. The density-of-states mass is therefore (1.00×10¹⁷/1.05×10¹⁵)^(2/3) = 20.8 mₑ.

With four different tenths of the k-points left out of the fit, though never the two at the edges, the conductivity mass is 316.3, 316.4, 316.7 and 316.1. Its largest change, 0.42 mₑ, is taken as the error from the sampling. BoltzTraP2's four fits and sums, for both carriers, took 14 s on 4 CPUs (Intel Xeon).

Hotter carriers reach further from the edge, where a band is no longer a parabola and other valleys begin:

| Carriers | T (K) | Lightest | Middle | Heaviest | Conductivity mass | Density-of-states mass |
| --- | --- | --- | --- | --- | --- | --- |
| holes | 300 | over 30 | over 30 | over 30 | over 30 | 20.7 |
| holes | 600 | over 30 | over 30 | over 30 | over 30 | 14.9 |
| holes | 900 | over 30 | over 30 | over 30 | over 30 | 12.3 |
| electrons | 300 | over 30 | over 30 | over 30 | over 30 | 20.8 |
| electrons | 600 | over 30 | over 30 | over 30 | over 30 | 14.1 |
| electrons | 900 | over 30 | over 30 | over 30 | over 30 | 10.9 |

### The undoped crystal

A band holds carriers as N = 2(m kT/2πħ²)^(3/2) levels at its edge would, with m the density-of-states mass above. Heat then excites nᵢ = √(N_c N_v) exp(−E_g/2kT) of each kind. The gap is 2.568 eV, as these bands have it, with no hybrid's correction, which may make nᵢ too high, and is kept at its value for atoms at rest.

| T (K) | N_c (per cm³) | N_v (per cm³) | E_g/2kT | nᵢ (per cm³) | Fermi level above the valence top (eV) |
| --- | --- | --- | --- | --- | --- |
| 300 | 2.39×10²¹ | 2.36×10²¹ | 49.66 | 0.641 | 1.284 |
| 600 | 3.75×10²¹ | 4.09×10²¹ | 24.83 | 6.43×10¹⁰ | 1.286 |
| 900 | 4.67×10²¹ | 5.65×10²¹ | 16.55 | 3.32×10¹⁴ | 1.291 |

### Limits

A mass's error bar is its largest change when a tenth of the k-points is left out of the fit. That covers the sampling alone, and not the functional or the model. The 4f electrons are held in the core, so their levels and moments, which may trap or scatter carriers, are left out. No Boltzmann mobility is given for holes. The holes' conductivity mass is over 3 electron masses, so they would go only about an atomic spacing between collisions, and band transport doesn't describe them. No Boltzmann mobility is given for electrons. The electrons' conductivity mass is over 3 electron masses, so they would go only about an atomic spacing between collisions, and band transport doesn't describe them. Whether the crystal can be doped is a question for its defects.

## Thermoelectric transport in Dy3V3Pb2F32 (S12)

The bands are VASP's, in r²SCAN, with a Hubbard U where the polymorph has one.

The values are those of state S12, which stands for the polymorph. The bands, and any rates of scattering, are those of the calculation of the carriers.

### From the bands alone

The Seebeck coefficient S is the mean entropy that a carrier takes with it, over its charge. It depends on how the time between collisions changes with energy, and not on its size, so with few carriers, all of one kind, the bands nearly settle it. Rigid bands are filled to each doping. Two simple models show how much it hangs on the scattering: one time for all carriers, and a rate in proportion to the density of states, as sound waves give. σ/τ is the conductivity for each second of that one time. A mean S is tr(σS)/tr σ, in which each direction counts by its conductivity, so off-diagonal terms can put it outside the three entries shown. The second model's rate can turn the sign of S, which is that model's doing and no prediction. Where heat excites about as many carriers as the doping gives, electrons and holes cancel in S, which then hangs on the gap and on the ratio of their times.

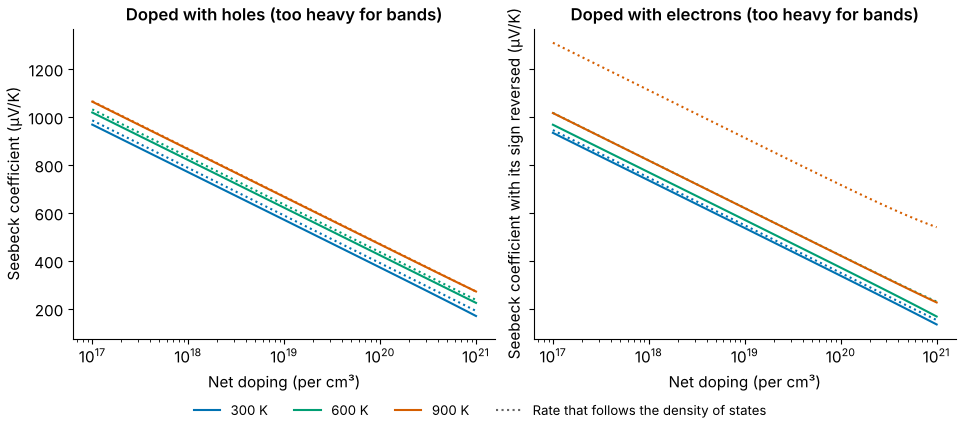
The Seebeck coefficient of Dy3V3Pb2F32 (S12) from its bands alone, for grains side by side. Solid lines give every carrier the same time between collisions, and dotted ones a rate of scattering in proportion to the density of states. Where the carriers are too heavy for bands, the values are only formal.

With holes, which are too heavy for band transport, so that these are formal values, BoltzTraP2's sums give the following, with S in μV/K:

| T (K) | Net doping per cm³ | Fermi level into the band (eV) | S xx | S yy | S zz | Mean S | Mean S in the second model | σ/τ (S/(m s)) |
| --- | --- | --- | --- | --- | --- | --- | --- | --- |
| 300 | 10¹⁷ | −0.260 | +979 | +952 | +957 | +968 | +986 | 3.85×10¹³ |
| 300 | 3×10¹⁷ | −0.232 | +884 | +858 | +862 | +873 | +891 | 1.15×10¹⁴ |
| 300 | 10¹⁸ | −0.201 | +780 | +754 | +759 | +769 | +787 | 3.85×10¹⁴ |
| 300 | 3×10¹⁸ | −0.172 | +686 | +659 | +664 | +675 | +693 | 1.15×10¹⁵ |
| 300 | 10¹⁹ | −0.141 | +582 | +555 | +560 | +571 | +589 | 3.84×10¹⁵ |
| 300 | 3×10¹⁹ | −0.113 | +487 | +461 | +466 | +476 | +494 | 1.15×10¹⁶ |
| 300 | 10²⁰ | −0.081 | +383 | +356 | +362 | +372 | +390 | 3.80×10¹⁶ |
| 300 | 3×10²⁰ | −0.052 | +288 | +260 | +267 | +277 | +296 | 1.11×10¹⁷ |
| 300 | 10²¹ | −0.016 | +182 | +151 | +163 | +170 | +191 | 3.35×10¹⁷ |
| 600 | 10¹⁷ | −0.549 | +1027 | +997 | +1164 | +1018 | +1031 | 2.46×10¹³ |
| 600 | 3×10¹⁷ | −0.492 | +932 | +902 | +1069 | +924 | +937 | 7.39×10¹³ |
| 600 | 10¹⁸ | −0.430 | +828 | +799 | +966 | +820 | +833 | 2.46×10¹⁴ |
| 600 | 3×10¹⁸ | −0.373 | +734 | +704 | +871 | +725 | +738 | 7.38×10¹⁴ |
| 600 | 10¹⁹ | −0.311 | +630 | +600 | +767 | +622 | +635 | 2.46×10¹⁵ |
| 600 | 3×10¹⁹ | −0.254 | +535 | +506 | +673 | +527 | +540 | 7.37×10¹⁵ |
| 600 | 10²⁰ | −0.191 | +431 | +402 | +571 | +423 | +436 | 2.44×10¹⁶ |
| 600 | 3×10²⁰ | −0.133 | +337 | +307 | +480 | +328 | +341 | 7.21×10¹⁶ |
| 600 | 10²¹ | −0.065 | +232 | +202 | +392 | +225 | +237 | 2.27×10¹⁷ |
| 900 | 10¹⁷ | −0.849 | +1074 | +1037 | +1293 | +1064 | +1065 | 2.01×10¹³ |
| 900 | 3×10¹⁷ | −0.763 | +979 | +942 | +1198 | +969 | +971 | 6.02×10¹³ |
| 900 | 10¹⁸ | −0.670 | +875 | +838 | +1094 | +865 | +867 | 2.01×10¹⁴ |
| 900 | 3×10¹⁸ | −0.585 | +781 | +744 | +1000 | +770 | +772 | 6.02×10¹⁴ |
| 900 | 10¹⁹ | −0.491 | +677 | +640 | +896 | +667 | +669 | 2.01×10¹⁵ |
| 900 | 3×10¹⁹ | −0.406 | +582 | +545 | +801 | +572 | +574 | 6.01×10¹⁵ |
| 900 | 10²⁰ | −0.312 | +479 | +442 | +698 | +468 | +470 | 2.00×10¹⁶ |
| 900 | 3×10²⁰ | −0.225 | +384 | +347 | +604 | +374 | +376 | 5.93×10¹⁶ |
| 900 | 10²¹ | −0.126 | +283 | +244 | +502 | +272 | +272 | 1.92×10¹⁷ |

With four different tenths of the k-points left out of the fit, the mean S at 300 K and 10¹⁹ holes per cm³ is +571.0, +571.0, +571.3 and +571.1.

With electrons, which are too heavy for band transport, so that these are formal values, BoltzTraP2's sums give the following, with S in μV/K:

| T (K) | Net doping per cm³ | Fermi level into the band (eV) | S xx | S yy | S zz | Mean S | Mean S in the second model | σ/τ (S/(m s)) |
| --- | --- | --- | --- | --- | --- | --- | --- | --- |
| 300 | 10¹⁷ | −0.261 | −927 | −949 | −948 | −934 | −945 | 8.91×10¹² |
| 300 | 3×10¹⁷ | −0.232 | −833 | −854 | −853 | −839 | −850 | 2.67×10¹³ |
| 300 | 10¹⁸ | −0.201 | −729 | −750 | −750 | −735 | −747 | 8.91×10¹³ |
| 300 | 3×10¹⁸ | −0.173 | −634 | −656 | −655 | −640 | −652 | 2.67×10¹⁴ |
| 300 | 10¹⁹ | −0.141 | −531 | −552 | −551 | −537 | −548 | 8.89×10¹⁴ |
| 300 | 3×10¹⁹ | −0.113 | −436 | −457 | −456 | −442 | −454 | 2.65×10¹⁵ |
| 300 | 10²⁰ | −0.081 | −331 | −353 | −352 | −338 | −350 | 8.69×10¹⁵ |
| 300 | 3×10²⁰ | −0.052 | −235 | −258 | −257 | −242 | −255 | 2.48×10¹⁶ |
| 300 | 10²¹ | −0.016 | −125 | −155 | −152 | −135 | −153 | 6.89×10¹⁶ |
| 600 | 10¹⁷ | −0.544 | −962 | −978 | −1020 | −967 | −1017 | 4.70×10¹² |
| 600 | 3×10¹⁷ | −0.488 | −868 | −883 | −926 | −873 | −922 | 1.41×10¹³ |
| 600 | 10¹⁸ | −0.425 | −764 | −779 | −822 | −769 | −818 | 4.70×10¹³ |
| 600 | 3×10¹⁸ | −0.369 | −669 | −685 | −727 | −674 | −724 | 1.41×10¹⁴ |
| 600 | 10¹⁹ | −0.306 | −565 | −581 | −623 | −571 | −620 | 4.69×10¹⁴ |
| 600 | 3×10¹⁹ | −0.249 | −471 | −486 | −529 | −476 | −526 | 1.40×10¹⁵ |
| 600 | 10²⁰ | −0.186 | −367 | −382 | −425 | −372 | −422 | 4.63×10¹⁵ |
| 600 | 3×10²⁰ | −0.128 | −271 | −286 | −332 | −276 | −329 | 1.35×10¹⁶ |
| 600 | 10²¹ | −0.059 | −163 | −177 | −232 | −168 | −230 | 4.03×10¹⁶ |
| 900 | 10¹⁷ | −0.834 | −1028 | −1009 | −1144 | −1016 | −1309 | 3.46×10¹² |
| 900 | 3×10¹⁷ | −0.749 | −934 | −915 | −1055 | −922 | −1215 | 1.04×10¹³ |
| 900 | 10¹⁸ | −0.655 | −830 | −811 | −952 | −818 | −1111 | 3.46×10¹³ |
| 900 | 3×10¹⁸ | −0.570 | −735 | −716 | −857 | −723 | −1016 | 1.04×10¹⁴ |
| 900 | 10¹⁹ | −0.477 | −632 | −613 | −754 | −620 | −913 | 3.46×10¹⁴ |
| 900 | 3×10¹⁹ | −0.391 | −537 | −518 | −659 | −525 | −819 | 1.04×10¹⁵ |
| 900 | 10²⁰ | −0.297 | −434 | −414 | −556 | −421 | −717 | 3.43×10¹⁵ |
| 900 | 3×10²⁰ | −0.210 | −341 | −319 | −465 | −327 | −627 | 1.01×10¹⁶ |
| 900 | 10²¹ | −0.108 | −243 | −214 | −371 | −226 | −540 | 3.10×10¹⁶ |

With four different tenths of the k-points left out of the fit, the mean S at 300 K and 10¹⁹ electrons per cm³ is −536.7, −536.7, −536.7 and −536.7.

### Limits

The error bar on a Seebeck coefficient from the bands alone is its largest change when a tenth of the k-points is left out of the fit. That covers the sampling alone, and not the functional or the model. The 4f electrons are held in the core, so their levels and moments, which may trap or scatter carriers, are left out. No power factor is given for holes. The holes' conductivity mass is over 3 electron masses, so they would go only about an atomic spacing between collisions, and band transport doesn't describe them. No power factor is given for electrons. The electrons' conductivity mass is over 3 electron masses, so they would go only about an atomic spacing between collisions, and band transport doesn't describe them. The holes are so heavy that they may hop, and the Seebeck coefficient of a band then doesn't apply. The electrons are so heavy that they may hop, and the Seebeck coefficient of a band then doesn't apply. The bands are taken as rigid, and as they are at 0 K. Whether the crystal can be doped so far, or survives these temperatures, isn't decided here.
